# Simulated properties of TlAgAs3AuO9, polymorph S50

The nominal charges in TlAgAs3AuO9 are Tl +1, Ag +1, As +5, Au +1 and O -2. A structure search gave the polymorphs and their orderings their names. “The learned potential” is the interatomic potential of that search. Our DFT code, like VASP, is a plane-wave DFT code. These logs supplement a report on the compound, whose other calculations supply the inputs that aren't derived here.

S50, an ordered state, as relaxed in r²SCAN+rVV10 with no U, in fractional coordinates:
Cm; a 14.606, b 8.422, c 14.034, α 90.0, β 112.2, γ 90.0
Tl 2a 0.918 0.000 0.060
Tl 2a 0.625 0.000 0.067
Tl 2a 0.379 0.000 0.934
Tl 2a 0.077 0.000 0.941
Ag 2a 0.784 0.500 0.080
Ag 2a 0.782 0.000 0.488
Ag 2a 0.053 0.500 0.513
Ag 2a 0.212 0.500 0.915
As 4b 0.685 0.331 0.263
As 4b 0.854 0.829 0.271
As 4b 0.017 0.336 0.268
As 4b 0.980 0.331 0.729
As 4b 0.146 0.828 0.732
As 4b 0.319 0.336 0.735
Au 4b 0.168 0.193 0.500
Au 2a 0.839 0.500 0.495
Au 2a 0.994 0.000 0.503
O 4b 0.758 0.305 0.183
O 2a 0.616 0.500 0.188
O 4b 0.776 0.188 0.345
O 4b 0.110 0.815 0.344
O 4b 0.091 0.690 0.187
O 2a 0.759 0.500 0.340
O 4b 0.927 0.809 0.190
O 2a 0.791 0.000 0.192
O 4b 0.944 0.685 0.348
O 2a 0.924 0.000 0.349
O 2a 0.951 0.500 0.187
O 2a 0.090 0.500 0.348
O 4b 0.057 0.313 0.652
O 2a 0.908 0.500 0.650
O 4b 0.074 0.194 0.813
O 4b 0.908 0.312 0.813
O 4b 0.890 0.186 0.654
O 2a 0.045 0.500 0.807
O 4b 0.225 0.815 0.655
O 2a 0.074 0.000 0.656
O 4b 0.243 0.695 0.814
O 2a 0.211 0.000 0.809
O 2a 0.247 0.500 0.656
O 2a 0.388 0.500 0.816
Tl has 3 O at 2.40–2.78 Å; Ag has 3 or 6 O at 2.32–2.79 Å; As has 6 O at 1.81–1.90 Å; Au has 2 O at 2.01–2.04 Å.
By those neighbours, no two Tl share an anion; the Ag polyhedra share edges with one another and form isolated groups; the As polyhedra share edges with one another and form sheets; no two Au share an anion. All the bonds between cations and anions together form sheets.

A calculation below may use another cell or other axes, or relax the structure again.

## Charges and bonding of TlAgAs3AuO9 in polymorph S50

It is one ordered structure, in space group Cm.

Bader's analysis divides space at the surfaces across which the electron density has no gradient, so that each nucleus has a basin. The basins were found in the density of all electrons, rebuilt from the projector-augmented waves, with the weights of Yu and Trinkle in critic2. The smooth valence density was then added up in them, since a grid can't resolve the cusps at the nuclei.

The cell has 60 atoms, and these vectors in Å, which fix the axes x, y and z and all fractional coordinates: a₁ = (7.3032, -4.2108, 0.0121); a₂ = (7.3032, 4.2108, 0.0121); a₃ = (1.9774, 4.2108, 12.9960). The density is that of r²SCAN+rVV10 in VASP at 600 eV, on a 3×3×2 mesh of k-points, and is tabulated on a grid of 128×128×200 points.

```
       N       E                     dE             d eps       ncg     rms          rms(c)
DAV:   1    -0.926589655201E+03   -0.92659E+03   -0.13942E+01 10664   0.186E+01    0.703E+00
DAV:   2    -0.926603787041E+03   -0.14132E-01   -0.14792E+00 12088   0.763E+00    0.525E+00
DAV:   3    -0.926605919172E+03   -0.21321E-02   -0.34806E-01 12432   0.415E+00    0.133E+00
DAV:   4    -0.926592616058E+03    0.13303E-01   -0.96219E-02 10568   0.258E+00    0.293E-01
DAV:   5    -0.926596477773E+03   -0.38617E-02   -0.43880E-02 12176   0.922E-01    0.122E-01
DAV:   6    -0.926596608734E+03   -0.13096E-03   -0.34521E-03 10240   0.715E-01    0.641E-02
DAV:   7    -0.926597004489E+03   -0.39576E-03   -0.39604E-03 11440   0.231E-01    0.343E-02
DAV:   8    -0.926597032226E+03   -0.27737E-04   -0.35362E-04  8400   0.968E-02    0.192E-02
DAV:   9    -0.926597024574E+03    0.76524E-05   -0.48524E-05  5704   0.957E-02
   1 F= -.92659702E+03 E0= -.92659702E+03  d E =-.567547E-40
```

This is critic2's table, with the atoms in order of atomic number. Volumes are in bohr³, each of 0.14818 Å³. The last column has the valence electrons in each basin, and the columns cp, ncp and mult, which label the sites, aren't used. Nor are Pop and Lap, the sums of the whole density and its Laplacian, which the cusps spoil.

```
* Integrated atomic properties
# Integrable properties 1 to 4
# Id   cp   ncp   Name  Z   mult     Volume            Pop             Lap          electrons
  1    1    1      O    8   --   8.70223005E+01  9.16708371E+00 -8.62544649E-02  7.19255877E+00
  2    2    2      O    8   --   8.68488215E+01  9.16188190E+00 -5.50717358E-01  7.18234166E+00
  3    3    3      O    8   --   8.40956896E+01  9.17195231E+00 -1.96873914E-01  7.16668655E+00
  4    4    4      O    8   --   7.32373983E+01  9.14418636E+00 -1.68617131E+00  7.10386710E+00
  5    5    5      O    8   --   9.09157485E+01  9.15798025E+00 -1.55399615E+00  7.19384407E+00
  6    6    6      O    8   --   7.28300372E+01  9.13873118E+00  7.29858818E-01  7.11447839E+00
  7    7    7      O    8   --   8.55664709E+01  9.30476096E+00 -1.38152521E-01  7.19658923E+00
  8    8    8      O    8   --   8.00097015E+01  9.19556639E+00 -1.07598859E+00  7.20003499E+00
  9    9    9      O    8   --   8.65369552E+01  9.13633801E+00  4.16752535E+00  7.16209948E+00
  10   10   3      O    8   --   8.44399763E+01  9.17054730E+00  1.91764361E+00  7.17037604E+00
  11   11   1      O    8   --   8.74688541E+01  9.17061560E+00  2.27541344E+00  7.19633082E+00
  12   12   10     O    8   --   7.33625609E+01  9.11176687E+00  1.08371376E-01  7.11273401E+00
  13   13   5      O    8   --   9.04442530E+01  9.15821390E+00 -2.52937531E-01  7.19031994E+00
  14   14   11     O    8   --   8.19060785E+01  9.16299634E+00 -3.61658330E-01  7.20204593E+00
  15   15   4      O    8   --   7.30505597E+01  9.10307102E+00  8.60591966E+00  7.10107619E+00
  16   16   9      O    8   --   8.68792101E+01  9.12776064E+00 -1.41915388E+00  7.16514791E+00
  17   17   7      O    8   --   8.60922757E+01  9.27435463E+00  3.48674983E-01  7.20086468E+00
  18   18   12     O    8   --   7.92020224E+01  9.13981710E+00 -3.02025799E-01  7.16852611E+00
  19   19   13     O    8   --   8.40262086E+01  9.15444237E+00 -2.80981549E+00  7.16796122E+00
  20   20   14     O    8   --   7.36667997E+01  9.17247738E+00  4.09503388E+00  7.11396490E+00
  21   21   15     O    8   --   8.61845847E+01  9.17357362E+00  5.49203283E-01  7.20254567E+00
  22   22   16     O    8   --   9.04251623E+01  9.16583165E+00 -1.85753547E+00  7.19624431E+00
  23   23   17     O    8   --   8.67576571E+01  9.25595380E+00 -9.60695919E-01  7.16346600E+00
  24   24   18     O    8   --   8.07609419E+01  9.15802041E+00  4.40139414E-01  7.18997067E+00
  25   25   19     O    8   --   7.32122208E+01  9.09799514E+00  8.05322617E+00  7.10108578E+00
  26   26   20     O    8   --   7.27146061E+01  9.10969368E+00  1.35443709E+00  7.11291918E+00
  27   27   21     O    8   --   8.66501855E+01  9.18558834E+00 -1.25616074E+00  7.18478257E+00
  28   28   15     O    8   --   8.66815679E+01  9.17577898E+00  5.55214988E-01  7.20653387E+00
  29   29   13     O    8   --   8.43657620E+01  9.14522474E+00 -1.80582457E+00  7.17135081E+00
  30   30   22     O    8   --   8.08855677E+01  9.18358461E+00  1.49474017E+00  7.19597609E+00
  31   31   17     O    8   --   8.64160943E+01  9.19743890E+00  5.11175598E+00  7.16050384E+00
  32   32   23     O    8   --   7.97967311E+01  9.15174486E+00  5.71718428E-01  7.16875246E+00
  33   33   16     O    8   --   8.99352637E+01  9.16706745E+00 -8.82609777E-01  7.19239248E+00
  34   34   21     O    8   --   8.70952221E+01  9.21194516E+00 -4.46677703E+00  7.18853656E+00
  35   35   19     O    8   --   7.33982445E+01  9.12369019E+00 -2.81975682E+00  7.10361614E+00
  36   36   24     O    8   --   8.64587759E+01  9.18452570E+00  5.64991835E-01  7.20241663E+00
  37   37   25     As   33  --   4.08422573E+01  2.88106492E+01  3.21801012E+00  1.21633387E+01
  38   38   25     As   33  --   4.08338792E+01  2.89842015E+01 -2.39114816E+00  1.21629881E+01
  39   39   26     As   33  --   4.08393383E+01  3.14442570E+01 -1.45555886E+00  1.21600186E+01
  40   40   26     As   33  --   4.08270344E+01  2.98373210E+01  1.13935989E+00  1.21599930E+01
  41   41   27     As   33  --   4.04661290E+01  2.93229942E+01 -5.18628844E-02  1.21575308E+01
  42   42   27     As   33  --   4.04662296E+01  2.90444444E+01  6.91031712E+00  1.21574388E+01
  43   43   28     As   33  --   4.06067370E+01  2.94323543E+01  7.05605669E-01  1.21548185E+01
  44   44   28     As   33  --   4.06203072E+01  2.92067481E+01 -2.27562196E+00  1.21544417E+01
  45   45   29     As   33  --   4.06175004E+01  2.88396752E+01  1.12690803E+00  1.21536493E+01
  46   46   29     As   33  --   4.06099138E+01  2.89157124E+01 -8.17433512E-01  1.21533975E+01
  47   47   30     As   33  --   4.08384538E+01  2.97072536E+01  7.84427275E+00  1.21696841E+01
  48   48   30     As   33  --   4.08349413E+01  2.96927718E+01  1.95805666E-01  1.21696871E+01
  49   49   31     Ag   47  --   1.50733362E+02  4.49412607E+01 -9.14765321E-02  1.83912640E+01
  50   50   32     Ag   47  --   1.24895280E+02  4.46406919E+01 -4.81360194E+00  1.82901754E+01
  51   51   33     Ag   47  --   1.23629003E+02  4.47478495E+01 -1.13476611E+01  1.82868871E+01
  52   52   34     Ag   47  --   1.49103285E+02  8.19855601E+01  1.25648076E+01  1.83862699E+01
  53   53   35     Au   79  --   1.39312852E+02  1.05175696E+02  1.25019289E+02  1.85070731E+01
  54   54   35     Au   79  --   1.39319540E+02  1.05178430E+02  1.15760542E+02  1.85071073E+01
  55   55   36     Au   79  --   1.55704958E+02  7.69885481E+01 -1.13408314E+02  1.84662819E+01
  56   56   37     Au   79  --   1.56019526E+02  7.45626325E+01 -1.51744963E+02  1.84699322E+01
  57   57   38     Tl   81  --   1.99279537E+02  7.80714054E+01 -2.02895730E+00  1.41902680E+01
  58   58   39     Tl   81  --   1.94485918E+02  7.51277923E+01  2.31517543E+00  1.41775864E+01
  59   59   40     Tl   81  --   1.94517076E+02  7.67833128E+01 -2.36062051E+00  1.41788424E+01
  60   60   41     Tl   81  --   1.97933247E+02  7.65979567E+01 -4.73636345E-01  1.41883851E+01
------------------------------------------------------------------------------------------------
  Sum                            5.39267681E+03  1.56805172E+03  3.48036044E-11  6.08000000E+02
```

critic2 took 10.9 s, reading the grids included, with 16 threads (Intel(R) Xeon(R) Processor).

The basins hold 608.000 of the cell's 608 valence electrons, and fill 799.11 of its 799.11 Å³. An atom's charge is the valence count that the calculation gives it, less the electrons N in its basin. Its radius is that of a sphere of the basin's volume.

| Site | Atoms | Fractional position | Valence | N | Charge (e) | Volume (Å³) | Radius (Å) |
| --- | --- | --- | --- | --- | --- | --- | --- |
| Tl1 | 1 | 0.918 0.858 0.060 | 15 | 14.190 | +0.810 | 29.53 | 1.92 |
| Tl2 | 1 | 0.625 0.558 0.067 | 15 | 14.178 | +0.822 | 28.82 | 1.90 |
| Tl3 | 1 | 0.379 0.445 0.934 | 15 | 14.179 | +0.821 | 28.82 | 1.90 |
| Tl4 | 1 | 0.077 0.136 0.941 | 15 | 14.188 | +0.812 | 29.33 | 1.91 |
| Ag1 | 1 | 0.284 0.205 0.080 | 19 | 18.391 | +0.609 | 22.34 | 1.75 |
| Ag2 | 1 | 0.782 0.294 0.488 | 19 | 18.290 | +0.710 | 18.51 | 1.64 |
| Ag3 | 1 | 0.553 0.040 0.513 | 19 | 18.287 | +0.713 | 18.32 | 1.64 |
| Ag4 | 1 | 0.712 0.797 0.915 | 19 | 18.386 | +0.614 | 22.09 | 1.74 |
| As1 | 2 | 0.355 0.753 0.263 | 15 | 12.163 | +2.837 | 6.05 | 1.13 |
| As2 | 2 | 0.025 0.411 0.271 | 15 | 12.160 | +2.840 | 6.05 | 1.13 |
| As3 | 2 | 0.681 0.086 0.268 | 15 | 12.157 | +2.843 | 6.00 | 1.13 |
| As4 | 2 | 0.649 0.582 0.729 | 15 | 12.155 | +2.845 | 6.02 | 1.13 |
| As5 | 2 | 0.318 0.242 0.732 | 15 | 12.154 | +2.846 | 6.02 | 1.13 |
| As6 | 2 | 0.983 0.920 0.735 | 15 | 12.170 | +2.830 | 6.05 | 1.13 |
| Au1 | 2 | 0.975 0.861 0.500 | 19 | 18.507 | +0.493 | 20.64 | 1.70 |
| Au2 | 1 | 0.339 0.844 0.495 | 19 | 18.466 | +0.534 | 23.07 | 1.77 |
| Au3 | 1 | 0.994 0.491 0.503 | 19 | 18.470 | +0.530 | 23.12 | 1.77 |
| O1 | 2 | 0.453 0.879 0.183 | 6 | 7.194 | -1.194 | 12.93 | 1.46 |
| O2 | 1 | 0.116 0.928 0.188 | 6 | 7.182 | -1.182 | 12.87 | 1.45 |
| O3 | 2 | 0.588 0.619 0.345 | 6 | 7.169 | -1.169 | 12.49 | 1.44 |
| O4 | 2 | 0.295 0.580 0.344 | 6 | 7.103 | -1.103 | 10.84 | 1.37 |
| O5 | 2 | 0.401 0.595 0.187 | 6 | 7.192 | -1.192 | 13.44 | 1.47 |
| O6 | 1 | 0.259 0.919 0.340 | 6 | 7.114 | -1.114 | 10.79 | 1.37 |
| O7 | 2 | 0.119 0.546 0.190 | 6 | 7.199 | -1.199 | 12.72 | 1.45 |
| O8 | 1 | 0.791 0.599 0.192 | 6 | 7.200 | -1.200 | 11.86 | 1.41 |
| O9 | 2 | 0.259 0.282 0.348 | 6 | 7.164 | -1.164 | 12.85 | 1.45 |
| O10 | 1 | 0.924 0.575 0.349 | 6 | 7.113 | -1.113 | 10.87 | 1.37 |
| O11 | 1 | 0.451 0.263 0.187 | 6 | 7.202 | -1.202 | 12.14 | 1.43 |
| O12 | 1 | 0.590 0.241 0.348 | 6 | 7.168 | -1.168 | 11.74 | 1.41 |
| O13 | 2 | 0.743 0.718 0.652 | 6 | 7.170 | -1.170 | 12.48 | 1.44 |
| O14 | 1 | 0.408 0.758 0.650 | 6 | 7.114 | -1.114 | 10.92 | 1.38 |
| O15 | 2 | 0.880 0.456 0.813 | 6 | 7.204 | -1.204 | 12.81 | 1.45 |
| O16 | 2 | 0.596 0.407 0.813 | 6 | 7.194 | -1.194 | 13.36 | 1.47 |
| O17 | 2 | 0.704 0.422 0.654 | 6 | 7.162 | -1.162 | 12.83 | 1.45 |
| O18 | 1 | 0.545 0.738 0.807 | 6 | 7.190 | -1.190 | 11.97 | 1.42 |
| O19 | 2 | 0.410 0.384 0.655 | 6 | 7.102 | -1.102 | 10.86 | 1.37 |
| O20 | 1 | 0.074 0.418 0.656 | 6 | 7.113 | -1.113 | 10.78 | 1.37 |
| O21 | 2 | 0.549 0.124 0.814 | 6 | 7.187 | -1.187 | 12.87 | 1.45 |
| O22 | 1 | 0.211 0.402 0.809 | 6 | 7.196 | -1.196 | 11.99 | 1.42 |
| O23 | 1 | 0.747 0.091 0.656 | 6 | 7.169 | -1.169 | 11.82 | 1.41 |
| O24 | 1 | 0.888 0.071 0.816 | 6 | 7.202 | -1.202 | 12.81 | 1.45 |

For an error bar the charges were found again in r²SCAN with lighter settings: 500 eV, a 2×2×1 mesh, a grid of 100×100×180 points and no rVV10.

```
* Integrated atomic properties
# Integrable properties 1 to 4
# Id   cp   ncp   Name  Z   mult     Volume            Pop             Lap          electrons
  1    1    1      O    8   --   8.66753373E+01  9.24434900E+00  2.96095103E-01  7.19302926E+00
  2    2    2      O    8   --   8.70204170E+01  9.14632787E+00  4.34942734E-02  7.18427952E+00
  3    3    3      O    8   --   8.38538823E+01  9.19334929E+00 -3.72539159E-01  7.16615923E+00
  4    4    4      O    8   --   7.35743117E+01  9.08587991E+00 -1.65905677E+00  7.10972960E+00
  5    5    5      O    8   --   9.07403688E+01  9.14361077E+00  1.28865746E+00  7.19551173E+00
  6    6    6      O    8   --   7.31644432E+01  9.18258494E+00  8.02937181E-01  7.11990375E+00
  7    7    7      O    8   --   8.51686436E+01  9.16051375E+00  1.00649653E+00  7.19632645E+00
  8    8    8      O    8   --   8.00546715E+01  9.20555839E+00  9.32729710E-01  7.20220783E+00
  9    9    9      O    8   --   8.63422716E+01  9.18357487E+00 -5.92611822E-01  7.16113787E+00
  10   10   3      O    8   --   8.44271302E+01  9.12679270E+00 -6.52016209E-01  7.17214297E+00
  11   11   1      O    8   --   8.73862237E+01  9.30642288E+00 -5.46102785E-02  7.19924355E+00
  12   12   10     O    8   --   7.37828503E+01  9.09154457E+00  1.08278637E+00  7.11924315E+00
  13   13   5      O    8   --   9.00049350E+01  9.13611210E+00  9.70983258E-01  7.18956699E+00
  14   14   11     O    8   --   8.21348105E+01  9.19416574E+00 -5.50777246E-01  7.20524337E+00
  15   15   4      O    8   --   7.32543930E+01  9.08146500E+00  6.42474951E-01  7.10523428E+00
  16   16   9      O    8   --   8.69044853E+01  9.18918494E+00  2.04940794E+00  7.16624676E+00
  17   17   7      O    8   --   8.59970144E+01  9.16220194E+00  5.66593530E-01  7.20317422E+00
  18   18   12     O    8   --   7.92478295E+01  9.27325639E+00  4.87059265E-01  7.16990098E+00
  19   19   13     O    8   --   8.37962991E+01  9.15134934E+00 -3.46291282E-01  7.16747149E+00
  20   20   14     O    8   --   7.40702996E+01  9.14117630E+00  2.84911649E+00  7.12047056E+00
  21   21   15     O    8   --   8.58342908E+01  9.19440985E+00 -1.80806178E-01  7.20252997E+00
  22   22   16     O    8   --   9.02728697E+01  9.14406383E+00  6.96075437E-01  7.19874641E+00
  23   23   17     O    8   --   8.67788063E+01  9.11713994E+00  2.03300987E+00  7.16446693E+00
  24   24   18     O    8   --   8.09231913E+01  9.15048493E+00  1.02595026E-02  7.19276002E+00
  25   25   19     O    8   --   7.34118144E+01  9.09264679E+00 -2.48519473E-01  7.10493022E+00
  26   26   20     O    8   --   7.30839203E+01  9.14922009E+00  6.07683425E-01  7.11895139E+00
  27   27   21     O    8   --   8.62590366E+01  9.13410293E+00 -1.87525327E-01  7.18457848E+00
  28   28   15     O    8   --   8.66073031E+01  9.20968487E+00 -1.66097798E+00  7.20898189E+00
  29   29   13     O    8   --   8.43700002E+01  9.18181401E+00 -6.16638424E+00  7.17328737E+00
  30   30   22     O    8   --   8.09800893E+01  9.17263218E+00  3.99136603E-01  7.19827743E+00
  31   31   17     O    8   --   8.62195034E+01  9.11891786E+00  1.06105194E+00  7.15960368E+00
  32   32   23     O    8   --   7.98404979E+01  9.21082153E+00  8.53729741E-01  7.16974755E+00
  33   33   16     O    8   --   8.95160379E+01  9.16574727E+00  9.92644859E-01  7.19239207E+00
  34   34   21     O    8   --   8.69702885E+01  9.13331938E+00  5.81830529E-01  7.19048053E+00
  35   35   19     O    8   --   7.37421686E+01  9.09212039E+00 -1.42183463E+00  7.10962495E+00
  36   36   24     O    8   --   8.66749345E+01  9.36123008E+00  4.83341587E-01  7.20521708E+00
  37   37   25     As   33  --   4.06218835E+01  2.85957281E+01 -9.07863803E-01  1.21589863E+01
  38   38   25     As   33  --   4.06164454E+01  2.86939098E+01 -2.00258581E-01  1.21587823E+01
  39   39   26     As   33  --   4.06347008E+01  2.89920405E+01 -1.00662769E+00  1.21554568E+01
  40   40   26     As   33  --   4.06299823E+01  2.86146111E+01 -6.61266666E-01  1.21557394E+01
  41   41   27     As   33  --   4.02662530E+01  2.92859440E+01 -1.01273064E-01  1.21529718E+01
  42   42   27     As   33  --   4.02667883E+01  2.86049950E+01  3.41314369E-01  1.21530786E+01
  43   43   28     As   33  --   4.03739416E+01  2.96424442E+01 -2.48455120E-01  1.21497554E+01
  44   44   28     As   33  --   4.03881075E+01  3.19852936E+01  8.13925907E-01  1.21494382E+01
  45   45   29     As   33  --   4.04176808E+01  3.40173436E+01  5.96839576E+00  1.21490794E+01
  46   46   29     As   33  --   4.04188354E+01  2.87505503E+01 -3.67697581E-01  1.21492922E+01
  47   47   30     As   33  --   4.06325312E+01  2.90132474E+01 -1.05428823E+00  1.21653511E+01
  48   48   30     As   33  --   4.06336317E+01  2.87053972E+01 -4.84134080E-01  1.21656031E+01
  49   49   31     Ag   47  --   1.50730579E+02  4.45296229E+01  4.44142305E-01  1.83890057E+01
  50   50   32     Ag   47  --   1.25303365E+02  4.45540453E+01  8.71998700E+00  1.82934234E+01
  51   51   33     Ag   47  --   1.24028779E+02  4.46904851E+01  4.67624076E-02  1.82895766E+01
  52   52   34     Ag   47  --   1.49213020E+02  4.47624613E+01  4.87221622E-01  1.83854829E+01
  53   53   35     Au   79  --   1.38870967E+02  7.48191279E+01 -1.92954357E+00  1.85008539E+01
  54   54   35     Au   79  --   1.38884026E+02  7.47546356E+01 -4.61116038E+00  1.85009439E+01
  55   55   36     Au   79  --   1.55447913E+02  7.49448967E+01 -1.90369327E+01  1.84598860E+01
  56   56   37     Au   79  --   1.55760656E+02  7.11861778E+01  1.14178774E+01  1.84639396E+01
  57   57   38     Tl   81  --   2.00137952E+02  7.54224101E+01 -1.24060553E+00  1.41894707E+01
  58   58   39     Tl   81  --   1.95271733E+02  7.61965517E+01 -2.49953608E+00  1.41774547E+01
  59   59   40     Tl   81  --   1.95307961E+02  7.54527802E+01 -7.89996975E-01  1.41783235E+01
  60   60   41     Tl   81  --   1.98733713E+02  7.31050969E+01  2.56368306E-01  1.41873068E+01
------------------------------------------------------------------------------------------------
  Sum                            5.39267681E+03  1.45934757E+03 -2.50127696E-12  6.08000002E+02
```

critic2 took 7.0 s, reading the grids included, with 16 threads (AMD EPYC).

Then they were found with those settings in the hybrid HSE06.

```
       N       E                     dE             d eps       ncg     rms          rms(c)
DAV:   1    -0.389001013408E+03   -0.38900E+03   -0.18039E+01  3848   0.218E+01    0.126E+01
DAV:   2    -0.389225477172E+03   -0.22446E+00   -0.17838E+00  4112   0.670E+00    0.925E+00
DAV:   3    -0.389223331665E+03    0.21455E-02   -0.22309E-01  4416   0.208E+00    0.688E+00
DAV:   4    -0.389212212056E+03    0.11120E-01   -0.31629E-02  3656   0.892E-01    0.503E+00
DAV:   5    -0.389203956348E+03    0.82557E-02   -0.54058E-03  2080   0.440E-01    0.375E+00
DAV:   6    -0.389199252846E+03    0.47035E-02   -0.33240E-03  1832   0.306E-01    0.275E+00
DAV:   7    -0.389196700935E+03    0.25519E-02   -0.20032E-03  1520   0.293E-01    0.206E+00
DAV:   8    -0.389195337201E+03    0.13637E-02   -0.18246E-03  1496   0.271E-01    0.153E+00
DAV:   9    -0.389194638488E+03    0.69871E-03   -0.16410E-03  1496   0.279E-01    0.115E+00
DAV:  10    -0.389194302639E+03    0.33585E-03   -0.14066E-03  1472   0.246E-01    0.846E-01
DAV:  11    -0.389194158636E+03    0.14400E-03   -0.11651E-03  1472   0.242E-01    0.659E-01
DAV:  12    -0.389194116071E+03    0.42565E-04   -0.97439E-04  1472   0.205E-01    0.483E-01
DAV:  13    -0.389194118969E+03   -0.28976E-05   -0.75786E-04  1472   0.194E-01    0.390E-01
DAV:  14    -0.389194142115E+03   -0.23146E-04   -0.60054E-04  1472   0.160E-01
   1 F= -.38919414E+03 E0= -.38919414E+03  d E =-.194519E-11
```

```
* Integrated atomic properties
# Integrable properties 1 to 4
# Id   cp   ncp   Name  Z   mult     Volume            Pop             Lap          electrons
  1    1    1      O    8   --   8.70595159E+01  9.26586826E+00  3.46330082E-01  7.21461759E+00
  2    2    2      O    8   --   8.74275369E+01  9.17123095E+00  9.23214250E-02  7.20908403E+00
  3    3    3      O    8   --   8.43360596E+01  9.21609530E+00 -4.32429181E-01  7.18889637E+00
  4    4    4      O    8   --   7.39673796E+01  9.11013012E+00 -1.75015985E+00  7.13373191E+00
  5    5    5      O    8   --   9.11262566E+01  9.16725706E+00  1.35804767E+00  7.21917355E+00
  6    6    6      O    8   --   7.35370923E+01  9.20635910E+00  6.34490525E-01  7.14349242E+00
  7    7    7      O    8   --   8.55448006E+01  9.18317150E+00  1.02682415E+00  7.21902021E+00
  8    8    8      O    8   --   8.04450881E+01  9.22993455E+00  9.19498890E-01  7.22652409E+00
  9    9    9      O    8   --   8.69196087E+01  9.20709064E+00 -3.93238760E-01  7.18468439E+00
  10   10   3      O    8   --   8.49097820E+01  9.14956359E+00 -6.15164829E-01  7.19486373E+00
  11   11   1      O    8   --   8.77682559E+01  9.32782566E+00 -2.86117934E-02  7.22074339E+00
  12   12   10     O    8   --   7.41828746E+01  9.11553450E+00  1.08413594E+00  7.14299298E+00
  13   13   5      O    8   --   9.03700703E+01  9.15979894E+00  9.98821667E-01  7.21326621E+00
  14   14   11     O    8   --   8.23799023E+01  9.21434998E+00 -5.31701310E-01  7.22550908E+00
  15   15   4      O    8   --   7.36389791E+01  9.10560408E+00  5.82869397E-01  7.12912564E+00
  16   16   9      O    8   --   8.74809764E+01  9.21260500E+00  1.91329500E+00  7.18969793E+00
  17   17   7      O    8   --   8.63841302E+01  9.18480209E+00  6.59281794E-01  7.22580453E+00
  18   18   12     O    8   --   7.97331360E+01  9.29754149E+00  4.63676906E-01  7.19414208E+00
  19   19   13     O    8   --   8.42835306E+01  9.17364933E+00 -3.98399950E-01  7.18978213E+00
  20   20   14     O    8   --   7.44729972E+01  9.16517700E+00  2.72816023E+00  7.14428078E+00
  21   21   15     O    8   --   8.62173184E+01  9.21664505E+00 -2.95814714E-01  7.22485850E+00
  22   22   16     O    8   --   9.06493316E+01  9.16779268E+00  9.59636569E-01  7.22248193E+00
  23   23   17     O    8   --   8.73426106E+01  9.14058952E+00  2.17050821E+00  7.18792533E+00
  24   24   18     O    8   --   8.11761012E+01  9.17164553E+00  1.53227232E-01  7.21391976E+00
  25   25   19     O    8   --   7.38069067E+01  9.11717509E+00 -7.71608077E-01  7.12920062E+00
  26   26   20     O    8   --   7.34512256E+01  9.17295151E+00  5.78740564E-01  7.14246517E+00
  27   27   21     O    8   --   8.66465215E+01  9.15592464E+00 -3.04416697E-01  7.20639195E+00
  28   28   15     O    8   --   8.70098510E+01  9.23186800E+00 -1.58300880E+00  7.23126191E+00
  29   29   13     O    8   --   8.48560475E+01  9.20405609E+00 -5.71668610E+00  7.19554921E+00
  30   30   22     O    8   --   8.13712634E+01  9.19679115E+00  6.06644698E-01  7.22236976E+00
  31   31   17     O    8   --   8.67832039E+01  9.14244366E+00  1.08153330E+00  7.18314441E+00
  32   32   23     O    8   --   8.03358723E+01  9.23514503E+00  8.63210181E-01  7.19399148E+00
  33   33   16     O    8   --   8.98739371E+01  9.18950955E+00  9.60312461E-01  7.21617698E+00
  34   34   21     O    8   --   8.73532459E+01  9.15504604E+00  5.43167808E-01  7.21219596E+00
  35   35   19     O    8   --   7.41464530E+01  9.11678638E+00 -1.38437656E+00  7.13402931E+00
  36   36   24     O    8   --   8.70604704E+01  9.38474807E+00  7.05881623E-01  7.22881882E+00
  37   37   25     As   33  --   3.98960751E+01  2.85421561E+01 -8.04315458E-01  1.21042977E+01
  38   38   25     As   33  --   3.98902477E+01  2.86403552E+01 -2.79079567E-01  1.21040986E+01
  39   39   26     As   33  --   3.99069093E+01  2.89389935E+01 -9.99213220E-01  1.21012377E+01
  40   40   26     As   33  --   3.99047102E+01  2.85616175E+01 -7.68240158E-01  1.21015842E+01
  41   41   27     As   33  --   3.95610628E+01  2.92336623E+01 -1.50909273E-01  1.20995398E+01
  42   42   27     As   33  --   3.95609053E+01  2.85526381E+01  3.87463137E-01  1.20996093E+01
  43   43   28     As   33  --   3.96652107E+01  2.95903438E+01 -4.31144739E-01  1.20964390E+01
  44   44   28     As   33  --   3.96758193E+01  3.19330113E+01  8.67546792E-01  1.20960006E+01
  45   45   29     As   33  --   3.96966006E+01  3.39640119E+01  5.52947829E+00  1.20947210E+01
  46   46   29     As   33  --   3.96969859E+01  2.86972957E+01 -4.75695761E-01  1.20948833E+01
  47   47   30     As   33  --   3.99080881E+01  2.89599356E+01 -1.19740152E+00  1.21108900E+01
  48   48   30     As   33  --   3.99107348E+01  2.86520879E+01 -4.56271194E-01  1.21111792E+01
  49   49   31     Ag   47  --   1.50159283E+02  4.45307947E+01  5.88200640E-01  1.83906880E+01
  50   50   32     Ag   47  --   1.24648696E+02  4.45418645E+01  8.47418884E+00  1.82812439E+01
  51   51   33     Ag   47  --   1.23410894E+02  4.46797792E+01 -1.62227529E-01  1.82788523E+01
  52   52   34     Ag   47  --   1.48719185E+02  4.47650936E+01  6.16718755E-01  1.83884974E+01
  53   53   35     Au   79  --   1.38352021E+02  7.48019125E+01 -1.65784856E+00  1.84837484E+01
  54   54   35     Au   79  --   1.38363724E+02  7.47374415E+01 -4.49921220E+00  1.84838319E+01
  55   55   36     Au   79  --   1.54728894E+02  7.49278151E+01 -1.85754545E+01  1.84432308E+01
  56   56   37     Au   79  --   1.55074487E+02  7.11700474E+01  1.14528805E+01  1.84483012E+01
  57   57   38     Tl   81  --   1.99731695E+02  7.53953602E+01 -1.26122206E+00  1.41638174E+01
  58   58   39     Tl   81  --   1.94921442E+02  7.61710434E+01 -2.61424411E+00  1.41531908E+01
  59   59   40     Tl   81  --   1.94960887E+02  7.54274038E+01 -8.58313467E-01  1.41542106E+01
  60   60   41     Tl   81  --   1.98283922E+02  7.30781302E+01  4.93167393E-02  1.41616944E+01
------------------------------------------------------------------------------------------------
  Sum                            5.39267681E+03  1.45935550E+03 -8.15773837E-12  6.08000002E+02
```

The error bar is the root of the sum of the squares of the two changes in each element's mean. It covers the settings and the choice between these two functionals, and not the choice of how to divide space.

| Element | First run (e) | Lighter settings (e) | HSE06 (e) | ± |
| --- | --- | --- | --- | --- |
| Tl | +0.816 | +0.817 | +0.842 | 0.025 |
| Ag | +0.661 | +0.661 | +0.665 | 0.005 |
| As | +2.840 | +2.845 | +2.899 | 0.054 |
| Au | +0.512 | +0.519 | +0.535 | 0.018 |
| O | -1.168 | -1.170 | -1.193 | 0.023 |

Hirshfeld's rule divides space otherwise. It shares the density at each point among the atoms in proportion to their free, neutral densities, and usually gives smaller charges. Here it was applied to the smooth valence density of the first run.

```
* Integrated atomic properties
# Integrable properties 1 to 4
# Id   cp   ncp   Name  Z   mult     Volume            Pop             Lap          electrons
  1    1    1      O    8   --   5.73705594E+01  8.25981833E+00 -2.23877027E+00  6.31198587E+00
  2    2    2      O    8   --   5.88334483E+01  8.26844257E+00 -2.22858392E+00  6.31573077E+00
  3    3    3      O    8   --   5.78972422E+01  8.29065510E+00 -2.16236357E+00  6.31320342E+00
  4    4    4      O    8   --   5.20326630E+01  8.28019283E+00 -2.18216555E+00  6.26234565E+00
  5    5    5      O    8   --   5.87603966E+01  8.24996815E+00 -2.27734349E+00  6.31131950E+00
  6    6    6      O    8   --   5.14847067E+01  8.26864911E+00 -2.19776563E+00  6.26718639E+00
  7    7    7      O    8   --   5.66382090E+01  8.39628337E+00 -2.28959889E+00  6.31333698E+00
  8    8    8      O    8   --   5.37213389E+01  8.28222264E+00 -2.31737303E+00  6.31100037E+00
  9    9    9      O    8   --   6.02751602E+01  8.26230624E+00 -2.10761886E+00  6.31657080E+00
  10   10   3      O    8   --   5.78971450E+01  8.28551767E+00 -2.15582813E+00  6.31319713E+00
  11   11   1      O    8   --   5.73704626E+01  8.25953563E+00 -2.23388040E+00  6.31197967E+00
  12   12   10     O    8   --   5.17503203E+01  8.23961980E+00 -2.18882472E+00  6.26296674E+00
  13   13   5      O    8   --   5.87603604E+01  8.25373022E+00 -2.27656104E+00  6.31131563E+00
  14   14   11     O    8   --   5.54199014E+01  8.24385823E+00 -2.24606242E+00  6.31145125E+00
  15   15   4      O    8   --   5.20327420E+01  8.24186529E+00 -2.18035252E+00  6.26234076E+00
  16   16   9      O    8   --   6.02752346E+01  8.25067647E+00 -2.11078260E+00  6.31657598E+00
  17   17   7      O    8   --   5.66383257E+01  8.36157855E+00 -2.29136488E+00  6.31334027E+00
  18   18   12     O    8   --   5.50503539E+01  8.25203834E+00 -2.19238923E+00  6.30729197E+00
  19   19   13     O    8   --   5.77809955E+01  8.27094399E+00 -2.16364327E+00  6.31223192E+00
  20   20   14     O    8   --   5.19996650E+01  8.29888869E+00 -2.19983410E+00  6.26322227E+00
  21   21   15     O    8   --   5.68762427E+01  8.25695949E+00 -2.29429970E+00  6.31180298E+00
  22   22   16     O    8   --   5.85636315E+01  8.25964410E+00 -2.27093674E+00  6.31502231E+00
  23   23   17     O    8   --   6.03020119E+01  8.37857395E+00 -2.12208076E+00  6.31495726E+00
  24   24   18     O    8   --   5.49504428E+01  8.25221566E+00 -2.22478225E+00  6.31208676E+00
  25   25   19     O    8   --   5.20566877E+01  8.23796007E+00 -2.18019005E+00  6.26324049E+00
  26   26   20     O    8   --   5.13988873E+01  8.24077576E+00 -2.19602535E+00  6.26629312E+00
  27   27   21     O    8   --   5.71589477E+01  8.28357911E+00 -2.23162233E+00  6.30935321E+00
  28   28   15     O    8   --   5.68763266E+01  8.25515263E+00 -2.29473105E+00  6.31180498E+00
  29   29   13     O    8   --   5.77809598E+01  8.25831297E+00 -2.16289483E+00  6.31223135E+00
  30   30   22     O    8   --   5.42637415E+01  8.27030425E+00 -2.31922948E+00  6.30759436E+00
  31   31   17     O    8   --   6.03019233E+01  8.32301874E+00 -2.11919915E+00  6.31495199E+00
  32   32   23     O    8   --   5.54516980E+01  8.26488590E+00 -2.18466863E+00  6.30880332E+00
  33   33   16     O    8   --   5.85635604E+01  8.26474244E+00 -2.27196059E+00  6.31502009E+00
  34   34   21     O    8   --   5.71589781E+01  8.30615237E+00 -2.23243416E+00  6.30935890E+00
  35   35   19     O    8   --   5.20567698E+01  8.26113188E+00 -2.18058665E+00  6.26324643E+00
  36   36   24     O    8   --   5.81047153E+01  8.27243831E+00 -2.27036277E+00  6.31708658E+00
  37   37   25     As   33  --   9.91271760E+01  3.11000305E+01  5.43667085E+00  1.43708318E+01
  38   38   25     As   33  --   9.91270556E+01  3.12739754E+01  5.43702843E+00  1.43708277E+01
  39   39   26     As   33  --   9.98516993E+01  3.37357530E+01  5.37459343E+00  1.43693358E+01
  40   40   26     As   33  --   9.98516809E+01  3.21288356E+01  5.41082369E+00  1.43693323E+01
  41   41   27     As   33  --   9.83652128E+01  3.16203061E+01  5.41555137E+00  1.43725068E+01
  42   42   27     As   33  --   9.83651186E+01  3.13418352E+01  5.42522279E+00  1.43725018E+01
  43   43   28     As   33  --   1.00334367E+02  3.17281537E+01  5.43696531E+00  1.43685726E+01
  44   44   28     As   33  --   1.00334343E+02  3.15029438E+01  5.43871949E+00  1.43685717E+01
  45   45   29     As   33  --   9.81881228E+01  3.11357501E+01  5.44700858E+00  1.43665274E+01
  46   46   29     As   33  --   9.81882539E+01  3.12120405E+01  5.44670633E+00  1.43665355E+01
  47   47   30     As   33  --   9.87057567E+01  3.19951979E+01  5.39339023E+00  1.43762905E+01
  48   48   30     As   33  --   9.87056712E+01  3.19807081E+01  5.39357886E+00  1.43762827E+01
  49   49   31     Ag   47  --   1.68893937E+02  4.52671466E+01  8.26167577E-01  1.87131192E+01
  50   50   32     Ag   47  --   1.52606479E+02  4.50744612E+01  1.33316097E+00  1.87239188E+01
  51   51   33     Ag   47  --   1.51206862E+02  4.51882691E+01  1.35053825E+00  1.87273954E+01
  52   52   34     Ag   47  --   1.67730451E+02  8.23133741E+01  7.50105488E-01  1.87102449E+01
  53   53   35     Au   79  --   1.45434281E+02  1.05443179E+02  7.88391015E-01  1.87803697E+01
  54   54   35     Au   79  --   1.45434335E+02  1.05445880E+02  7.88840241E-01  1.87803707E+01
  55   55   36     Au   79  --   1.62937217E+02  7.72863654E+01  8.73520717E-01  1.87692918E+01
  56   56   37     Au   79  --   1.62792649E+02  7.48612608E+01  8.63133030E-01  1.87740937E+01
  57   57   38     Tl   81  --   2.33098247E+02  7.85468237E+01  1.77331938E+00  1.46759610E+01
  58   58   39     Tl   81  --   2.28673466E+02  7.56150915E+01  1.81760219E+00  1.46762320E+01
  59   59   40     Tl   81  --   2.28930274E+02  7.72771553E+01  1.82190250E+00  1.46840574E+01
  60   60   41     Tl   81  --   2.31939401E+02  7.70745447E+01  1.75417027E+00  1.46753812E+01
------------------------------------------------------------------------------------------------
  Sum                            5.39267681E+03  1.56805172E+03  3.73046261E-10  6.08000000E+02
```

critic2 took 30.5 s, reading the grids included, with 16 threads (Intel(R) Xeon(R) Processor).

| Element | Valence | Mean N | Hirshfeld charge (e) | Bader charge (e) |
| --- | --- | --- | --- | --- |
| Tl | 15 | 14.678 | +0.322 | +0.816 |
| Ag | 19 | 18.719 | +0.281 | +0.661 |
| As | 15 | 14.371 | +0.629 | +2.840 |
| Au | 19 | 18.776 | +0.224 | +0.512 |
| O | 6 | 6.302 | -0.302 | -1.168 |

The nominal charges are oxidation states that were assumed with the composition, and not calculated, so they need not be this structure's. Against them the mean Bader charges are Tl +0.82 for +1 (82%), Ag +0.66 for +1 (66%), As +2.84 for +5 (57%), Au +0.51 for +1 (51%) and O -1.17 for -2 (58%).

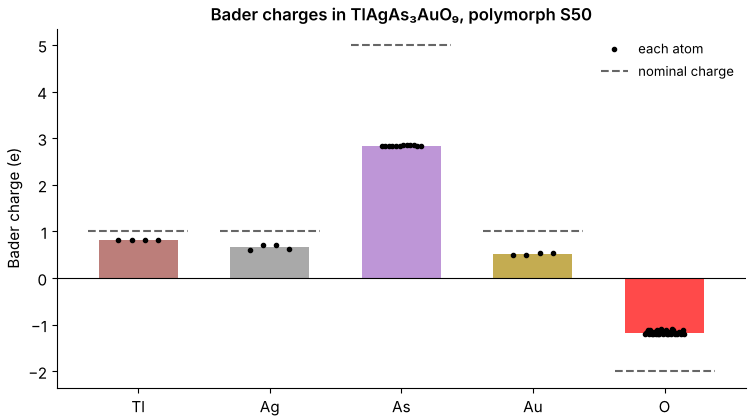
The Bader charge of each atom (dots) and each element's mean (bars), with the assumed nominal charges (dashed).

Neighbours are pairs with no third atom in the sphere that they span, and within 1.2 times either atom's nearest distance, with each distance scaled by the two covalent radii. A contact with under a fifth of the density of the densest one between the same elements is left out, as is one whose line dips twice. Along each pair's straight line the density of all electrons was interpolated, and its least value found. That lies close to the bond critical point of an unbent bond. It is low where closed shells touch, and higher where electrons are shared. Its place divides the distance into two radii.

| Pair | Distance (Å) | In the cell | Least density (e/Å³) | First radius (Å) | Second radius (Å) |
| --- | --- | --- | --- | --- | --- |
| As4–O17 | 1.812 | 2 | 1.076 | 0.85 | 0.96 |
| As2–O9 | 1.814 | 2 | 1.072 | 0.85 | 0.96 |
| As5–O13 | 1.815 | 2 | 1.068 | 0.85 | 0.96 |
| As3–O11 | 1.816 | 2 | 1.056 | 0.85 | 0.96 |
| As6–O17 | 1.816 | 2 | 1.069 | 0.85 | 0.96 |
| As2–O3 | 1.818 | 2 | 1.063 | 0.85 | 0.96 |
| As5–O15 | 1.818 | 2 | 1.053 | 0.85 | 0.96 |
| As1–O5 | 1.821 | 2 | 1.047 | 0.86 | 0.97 |
| As1–O1 | 1.821 | 2 | 1.050 | 0.86 | 0.97 |
| As3–O9 | 1.822 | 2 | 1.057 | 0.86 | 0.97 |
| As4–O18 | 1.823 | 2 | 1.042 | 0.86 | 0.97 |
| As3–O7 | 1.825 | 2 | 1.034 | 0.86 | 0.97 |
| As6–O24 | 1.829 | 2 | 1.030 | 0.86 | 0.97 |
| As5–O21 | 1.830 | 2 | 1.029 | 0.86 | 0.97 |
| As6–O16 | 1.830 | 2 | 1.028 | 0.86 | 0.97 |
| As1–O2 | 1.831 | 2 | 1.030 | 0.86 | 0.97 |
| As1–O3 | 1.833 | 2 | 1.027 | 0.86 | 0.97 |
| As6–O23 | 1.836 | 2 | 1.022 | 0.86 | 0.97 |
| As4–O13 | 1.837 | 2 | 1.018 | 0.86 | 0.97 |
| As5–O22 | 1.837 | 2 | 1.009 | 0.86 | 0.97 |
| As4–O15 | 1.838 | 2 | 1.003 | 0.86 | 0.97 |
| As3–O12 | 1.840 | 2 | 1.013 | 0.86 | 0.98 |
| As2–O7 | 1.841 | 2 | 1.001 | 0.87 | 0.98 |
| As2–O8 | 1.842 | 2 | 0.997 | 0.87 | 0.98 |
| As6–O21 | 1.847 | 2 | 0.992 | 0.87 | 0.98 |
| As5–O19 | 1.852 | 2 | 0.974 | 0.87 | 0.98 |
| As2–O1 | 1.853 | 2 | 0.977 | 0.87 | 0.98 |
| As4–O16 | 1.853 | 2 | 0.977 | 0.87 | 0.98 |
| As3–O5 | 1.854 | 2 | 0.972 | 0.87 | 0.98 |
| As4–O14 | 1.866 | 2 | 0.939 | 0.88 | 0.99 |
| As1–O6 | 1.868 | 2 | 0.936 | 0.88 | 0.99 |
| As1–O4 | 1.869 | 2 | 0.935 | 0.88 | 0.99 |
| As2–O10 | 1.870 | 2 | 0.930 | 0.88 | 0.99 |
| As3–O4 | 1.871 | 2 | 0.931 | 0.88 | 0.99 |
| As5–O20 | 1.872 | 2 | 0.927 | 0.88 | 0.99 |
| As6–O19 | 1.896 | 2 | 0.880 | 0.89 | 1.00 |
| Au3–O10 | 2.007 | 1 | 0.826 | 1.06 | 0.94 |
| Au3–O20 | 2.018 | 1 | 0.801 | 1.07 | 0.95 |
| Au1–O19 | 2.021 | 2 | 0.802 | 1.07 | 0.95 |
| Au1–O4 | 2.022 | 2 | 0.800 | 1.07 | 0.95 |
| Au2–O14 | 2.023 | 1 | 0.793 | 1.07 | 0.95 |
| Au2–O6 | 2.036 | 1 | 0.766 | 1.08 | 0.96 |
| Tl2–O8 | 2.397 | 1 | 0.347 | 1.27 | 1.13 |
| Tl1–O7 | 2.403 | 2 | 0.341 | 1.27 | 1.13 |
| Tl3–O22 | 2.408 | 1 | 0.337 | 1.28 | 1.13 |
| Tl4–O15 | 2.428 | 2 | 0.323 | 1.29 | 1.14 |
| Tl3–O16 | 2.476 | 2 | 0.292 | 1.31 | 1.16 |
| Ag1–O1 | 2.324 | 2 | 0.341 | 1.21 | 1.12 |
| Ag4–O18 | 2.325 | 1 | 0.340 | 1.21 | 1.12 |
| Ag4–O21 | 2.327 | 2 | 0.340 | 1.21 | 1.12 |
| Ag1–O11 | 2.328 | 1 | 0.337 | 1.21 | 1.12 |
| Ag3–O13 | 2.495 | 2 | 0.228 | 1.30 | 1.20 |
| Ag2–O3 | 2.529 | 2 | 0.211 | 1.32 | 1.21 |
| Ag3–O12 | 2.557 | 1 | 0.210 | 1.33 | 1.23 |
| Ag2–O23 | 2.600 | 1 | 0.192 | 1.35 | 1.25 |
| Tl2–Ag4 | 2.862 | 1 | 0.245 | 1.49 | 1.37 |
| Tl3–Ag1 | 2.865 | 1 | 0.244 | 1.49 | 1.38 |
| Tl4–Ag1 | 2.913 | 1 | 0.228 | 1.51 | 1.40 |
| Tl1–Ag4 | 2.930 | 1 | 0.220 | 1.52 | 1.41 |
| Au1–Au2 | 3.004 | 2 | 0.217 | 1.50 | 1.50 |
| Au1–Au3 | 3.026 | 2 | 0.209 | 1.51 | 1.51 |
| Au1–Au1 | 3.244 | 1 | 0.139 | 1.62 | 1.62 |
| Ag2–Au3 | 3.019 | 1 | 0.173 | 1.45 | 1.57 |
| Ag3–Au2 | 3.037 | 1 | 0.167 | 1.46 | 1.58 |
| Ag2–Au1 | 3.120 | 2 | 0.144 | 1.50 | 1.62 |
| Ag3–Au1 | 3.128 | 2 | 0.142 | 1.50 | 1.63 |
| Tl1–Tl4 | 3.328 | 1 | 0.120 | 1.66 | 1.66 |
| Tl2–Tl3 | 3.369 | 1 | 0.117 | 1.68 | 1.68 |
| Ag2–Ag3 | 3.497 | 1 | 0.059 | 1.75 | 1.75 |

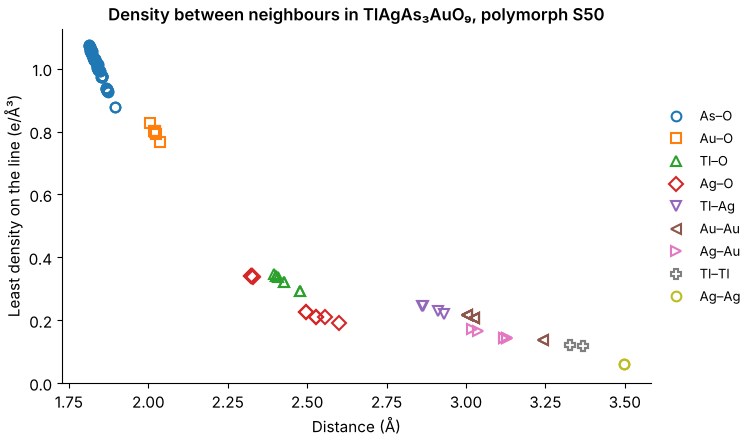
The least electron density on the straight line between each pair of neighbours, against their distance.

This is the density in e/Å³ along the densest contact of each pair of elements, against the share of the way from the first atom to the second.

| Share | As–O, 1.81 Å | Au–O, 2.01 Å | Tl–O, 2.40 Å | Ag–O, 2.32 Å | Tl–Ag, 2.86 Å | Au–Au, 3.00 Å | Ag–Au, 3.02 Å | Tl–Tl, 3.33 Å | Ag–Ag, 3.50 Å |
| --- | --- | --- | --- | --- | --- | --- | --- | --- | --- |
| 0.15 | 63.2 | 80.8 | 36.1 | 20.8 | 20.7 | 16.7 | 13.7 | 13.6 | 9.81 |
| 0.20 | 26.5 | 24.4 | 15.4 | 13.3 | 8.74 | 7 | 6.21 | 4.91 | 3.44 |
| 0.25 | 10 | 12.2 | 7.5 | 7.18 | 3.59 | 2.98 | 2.44 | 1.81 | 1.18 |
| 0.30 | 4.01 | 6.52 | 3.52 | 3.45 | 1.58 | 1.34 | 1 | 0.766 | 0.449 |
| 0.35 | 1.96 | 3.43 | 1.7 | 1.65 | 0.795 | 0.662 | 0.46 | 0.375 | 0.199 |
| 0.40 | 1.29 | 1.87 | 0.882 | 0.833 | 0.463 | 0.371 | 0.254 | 0.211 | 0.105 |
| 0.45 | 1.09 | 1.15 | 0.517 | 0.478 | 0.31 | 0.25 | 0.182 | 0.141 | 0.0687 |
| 0.50 | 1.1 | 0.867 | 0.37 | 0.352 | 0.25 | 0.217 | 0.179 | 0.12 | 0.0595 |
| 0.55 | 1.23 | 0.839 | 0.353 | 0.358 | 0.259 | 0.252 | 0.232 | 0.14 | 0.0689 |
| 0.60 | 1.51 | 1 | 0.445 | 0.473 | 0.352 | 0.374 | 0.363 | 0.21 | 0.106 |
| 0.65 | 1.97 | 1.38 | 0.672 | 0.732 | 0.622 | 0.666 | 0.654 | 0.374 | 0.2 |
| 0.70 | 2.66 | 2.02 | 1.13 | 1.23 | 1.32 | 1.34 | 1.32 | 0.764 | 0.45 |
| 0.75 | 3.67 | 3.03 | 1.96 | 2.12 | 3.11 | 2.98 | 2.91 | 1.81 | 1.18 |
| 0.80 | 4.98 | 4.48 | 3.38 | 3.6 | 7.5 | 6.99 | 6.86 | 4.9 | 3.44 |
| 0.85 | 6.71 | 6.31 | 5.5 | 5.73 | 15.1 | 16.7 | 16.5 | 13.6 | 9.81 |

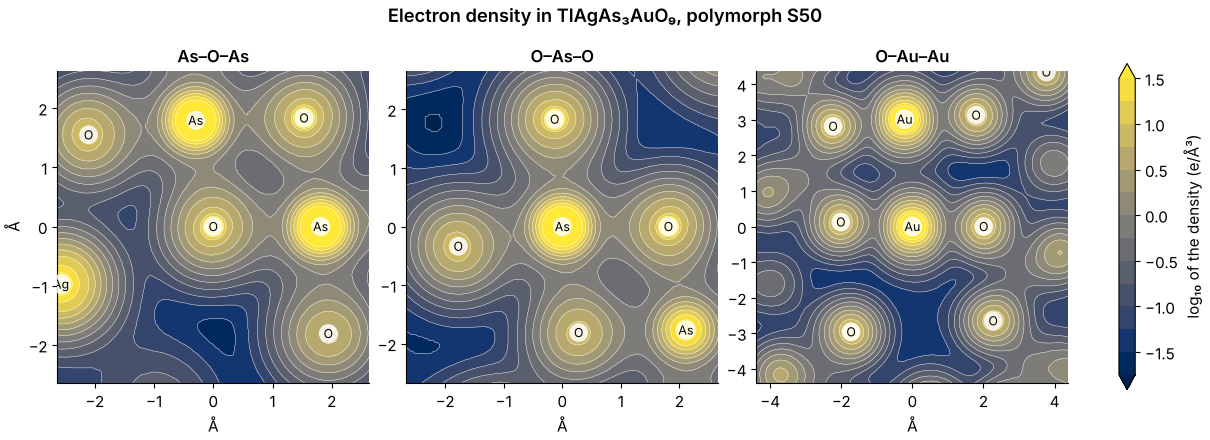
The density of all electrons in planes through As–O–As, O–As–O and O–Au–Au, with contours a quarter of a decade apart. Atoms within 0.35 Å of a plane are labelled.

The electron localisation function, ELF, is near 1 where electrons pair, 0.5 in a uniform gas, and near 0 between closed shells. It was found from the smooth valence orbitals on a grid of 54×54×84 points, so it is only qualitative near a nucleus, and means nothing inside the cores. These are its values along the same lines.

| Share | As–O | Au–O | Tl–O | Ag–O | Tl–Ag | Au–Au | Ag–Au | Tl–Tl | Ag–Ag |
| --- | --- | --- | --- | --- | --- | --- | --- | --- | --- |
| 0.25 | 0.42 | 0.60 | 0.14 | 0.62 | 0.21 | 0.53 | 0.51 | 0.31 | 0.41 |
| 0.30 | 0.52 | 0.53 | 0.18 | 0.55 | 0.35 | 0.45 | 0.37 | 0.41 | 0.25 |
| 0.35 | 0.62 | 0.41 | 0.27 | 0.42 | 0.44 | 0.36 | 0.23 | 0.38 | 0.15 |
| 0.40 | 0.68 | 0.28 | 0.31 | 0.25 | 0.40 | 0.28 | 0.14 | 0.30 | 0.09 |
| 0.45 | 0.71 | 0.18 | 0.23 | 0.12 | 0.30 | 0.18 | 0.10 | 0.19 | 0.05 |
| 0.50 | 0.72 | 0.17 | 0.13 | 0.08 | 0.19 | 0.14 | 0.13 | 0.13 | 0.04 |
| 0.55 | 0.75 | 0.28 | 0.16 | 0.14 | 0.14 | 0.19 | 0.24 | 0.18 | 0.05 |
| 0.60 | 0.79 | 0.54 | 0.36 | 0.39 | 0.16 | 0.28 | 0.34 | 0.29 | 0.09 |
| 0.65 | 0.82 | 0.77 | 0.66 | 0.71 | 0.25 | 0.37 | 0.40 | 0.38 | 0.15 |
| 0.70 | 0.81 | 0.84 | 0.83 | 0.85 | 0.39 | 0.45 | 0.46 | 0.41 | 0.25 |
| 0.75 | 0.76 | 0.83 | 0.87 | 0.88 | 0.53 | 0.53 | 0.53 | 0.31 | 0.41 |

| Pair | Mean ELF where the density is least |
| --- | --- |
| As–O | 0.69 |
| Au–O | 0.21 |
| Tl–O | 0.12 |
| Ag–O | 0.08 |
| Tl–Ag | 0.16 |
| Au–Au | 0.13 |
| Ag–Au | 0.10 |
| Tl–Tl | 0.13 |
| Ag–Ag | 0.04 |

Its maxima above 0.6 that lie over 0.45 Å from every nucleus mark bonding pairs, lone pairs, or the closed outer shell of an anion or a cation. One this close to a heavy atom can lie inside its core. In a void with almost no density the function is unreliable. Those over 0.5 Å beyond the nearest atom's covalent radius aren't listed. This is the highest beside each site.

| Nearest site | ELF | Fractional position | Distance (Å) | Next nearest | Its distance (Å) |
| --- | --- | --- | --- | --- | --- |
| O19 | 0.90 | 0.370 0.463 0.667 | 0.64 | As5 | 2.09 |
| O4 | 0.90 | 0.963 0.870 0.333 | 0.65 | As3 | 2.10 |
| O20 | 0.90 | 0.037 0.370 0.667 | 0.61 | As5 | 2.09 |
| O6 | 0.90 | 0.296 0.963 0.321 | 0.61 | As1 | 1.99 |
| O17 | 0.90 | 0.037 0.130 0.655 | 0.59 | As4 | 2.07 |
| O10 | 0.90 | 0.944 0.630 0.333 | 0.56 | As2 | 1.95 |
| O23 | 0.90 | 0.704 0.056 0.655 | 0.58 | As6 | 2.09 |
| O14 | 0.90 | 0.370 0.722 0.655 | 0.53 | As4 | 2.05 |
| O12 | 0.90 | 0.630 0.278 0.357 | 0.59 | As3 | 2.15 |
| O9 | 0.90 | 0.296 0.204 0.345 | 0.58 | As2 | 2.05 |
| O18 | 0.89 | 0.537 0.685 0.845 | 0.62 | As4 | 2.06 |
| O11 | 0.89 | 0.463 0.315 0.155 | 0.58 | As3 | 2.00 |
| O3 | 0.89 | 0.574 0.648 0.381 | 0.60 | As2 | 2.02 |
| O24 | 0.89 | 0.889 0.019 0.857 | 0.61 | As6 | 2.08 |
| O5 | 0.89 | 0.333 0.648 0.155 | 0.59 | As1 | 1.98 |
| O13 | 0.89 | 0.759 0.685 0.619 | 0.58 | As5 | 2.01 |
| O2 | 0.89 | 0.074 0.889 0.190 | 0.59 | As1 | 2.08 |
| O21 | 0.89 | 0.000 0.685 0.845 | 0.55 | As5 | 2.02 |
| O22 | 0.89 | 0.204 0.352 0.845 | 0.59 | As5 | 2.05 |
| O1 | 0.89 | 0.481 0.833 0.155 | 0.60 | As2 | 2.00 |
| O8 | 0.89 | 0.796 0.648 0.155 | 0.58 | As2 | 2.08 |
| O15 | 0.89 | 0.333 0.019 0.845 | 0.57 | As5 | 2.03 |
| O7 | 0.89 | 0.130 0.519 0.155 | 0.59 | As3 | 2.05 |
| O16 | 0.89 | 0.204 0.815 0.845 | 0.57 | As6 | 2.00 |
| Au3 | 0.65 | 0.037 0.500 0.524 | 0.50 | O20 | 1.72 |
| Au2 | 0.65 | 0.352 0.889 0.464 | 0.53 | O6 | 1.76 |
| Au1 | 0.65 | 0.037 0.815 0.524 | 0.50 | O19 | 1.74 |
| Ag1 | 0.63 | 0.333 0.130 0.095 | 0.52 | O1 | 1.83 |
| Ag4 | 0.63 | 0.778 0.759 0.905 | 0.53 | O21 | 1.85 |
| Ag2 | 0.62 | 0.833 0.278 0.464 | 0.53 | O3 | 2.01 |
| Ag3 | 0.62 | 0.500 0.056 0.536 | 0.54 | O13 | 1.98 |

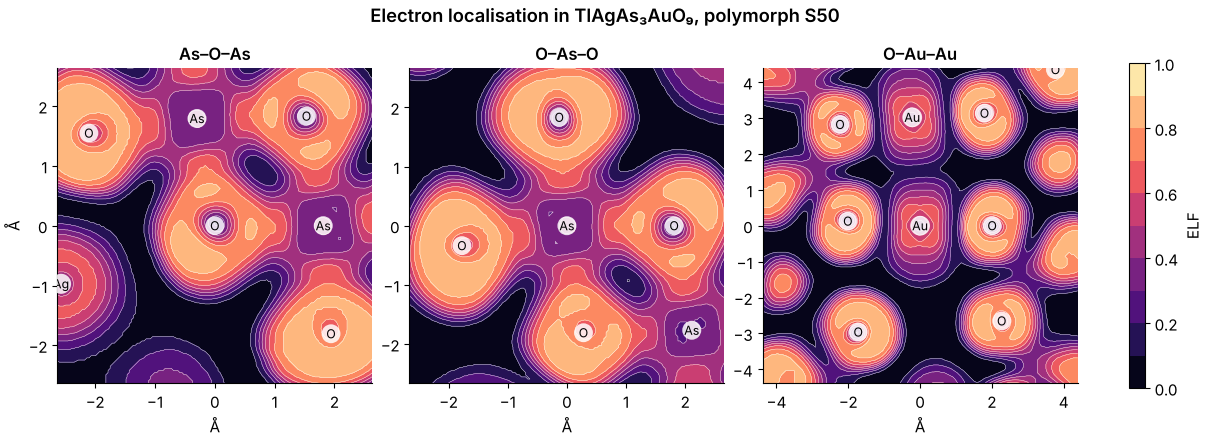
The electron localisation function of the valence electrons in planes through As–O–As, O–As–O and O–Au–Au. Atoms within 0.35 Å of a plane are labelled, and values inside their cores mean nothing. Any specks or ragged edges where the density is low are numerical noise.

VASP averages an electron's electrostatic energy in the smooth density over a small sphere round each nucleus. Between atoms of one element, a lower energy tends to bind the core electrons more tightly. It isn't a core level, which also feels exchange and correlation, and the true shape of the atom's own shells inside its sphere. So calculated core levels can split by more or less. These are VASP's values in eV, with the atoms in order of atomic number.

```
 average (electrostatic) potential at core
       1-120.8222       2-120.7392       3-120.6259       4-121.4291       5-120.8575
       6-121.3251       7-120.7617       8-120.8389       9-120.4898      10-120.6259
      11-120.8222      12-121.3461      13-120.8575      14-120.7709      15-121.4291
      16-120.4898      17-120.7617      18-120.7033      19-120.6613      20-121.3508
      21-120.8629      22-120.7330      23-120.5042      24-120.7251      25-121.4369
      26-121.3494      27-120.8857      28-120.8629      29-120.6613      30-120.9865
      31-120.5042      32-120.6873      33-120.7330      34-120.8857      35-121.4369
      36-120.7157      37 -40.0516      38 -40.0516      39 -39.9460      40 -39.9460
      41 -39.9529      42 -39.9529      43 -39.9356      44 -39.9356      45 -40.1104
      46 -40.1104      47 -39.9490      48 -39.9490      49 -94.6502      50 -93.7846
      51 -93.7645      52 -94.6864      53 -95.1180      54 -95.1180      55 -94.7827
      56 -94.8186      57 -54.6459      58 -54.7066      59 -54.6264      60 -54.6702
```

| Site | Energy at the core (eV) | Below the element's mean (eV) | Madelung potential of the Bader charges (V) | Of the nominal charges (V) |
| --- | --- | --- | --- | --- |
| Tl1 | -54.646 | -0.02 | -8.13 | -12.93 |
| Tl2 | -54.707 | +0.04 | -7.99 | -12.53 |
| Tl3 | -54.626 | -0.04 | -8.26 | -13.04 |
| Tl4 | -54.670 | +0.01 | -7.98 | -12.57 |
| Ag1 | -94.650 | +0.43 | -6.70 | -12.39 |
| Ag2 | -93.785 | -0.44 | -8.80 | -12.70 |
| Ag3 | -93.764 | -0.46 | -8.84 | -12.71 |
| Ag4 | -94.686 | +0.46 | -6.64 | -12.27 |
| As1 | -40.052 | +0.06 | -30.34 | -52.42 |
| As2 | -39.946 | -0.04 | -30.58 | -52.44 |
| As3 | -39.953 | -0.04 | -30.36 | -52.12 |
| As4 | -39.936 | -0.06 | -30.54 | -52.36 |
| As5 | -40.110 | +0.12 | -30.56 | -52.64 |
| As6 | -39.949 | -0.04 | -30.11 | -51.89 |
| Au1 | -95.118 | +0.16 | -7.29 | -12.79 |
| Au2 | -94.783 | -0.18 | -8.21 | -13.73 |
| Au3 | -94.819 | -0.14 | -8.20 | -13.79 |
| O1 | -120.822 | -0.06 | +16.70 | +28.70 |
| O2 | -120.739 | -0.14 | +16.28 | +27.69 |
| O3 | -120.626 | -0.25 | +16.19 | +29.04 |
| O4 | -121.429 | +0.55 | +15.06 | +28.28 |
| O5 | -120.858 | -0.02 | +16.45 | +27.78 |
| O6 | -121.325 | +0.45 | +15.30 | +28.60 |
| O7 | -120.762 | -0.12 | +16.37 | +27.76 |
| O8 | -120.839 | -0.04 | +16.49 | +27.80 |
| O9 | -120.490 | -0.39 | +16.11 | +29.18 |
| O10 | -121.346 | +0.47 | +14.96 | +27.96 |
| O11 | -120.771 | -0.11 | +17.12 | +29.39 |
| O12 | -120.703 | -0.18 | +16.43 | +29.27 |
| O13 | -120.661 | -0.22 | +16.30 | +29.20 |
| O14 | -121.351 | +0.47 | +15.13 | +28.15 |
| O15 | -120.863 | -0.02 | +16.78 | +28.38 |
| O16 | -120.733 | -0.15 | +16.24 | +27.42 |
| O17 | -120.504 | -0.38 | +16.09 | +29.10 |
| O18 | -120.725 | -0.15 | +16.71 | +28.72 |
| O19 | -121.437 | +0.56 | +15.08 | +28.29 |
| O20 | -121.349 | +0.47 | +15.11 | +28.15 |
| O21 | -120.886 | +0.01 | +16.61 | +28.57 |
| O22 | -120.987 | +0.11 | +16.48 | +27.61 |
| O23 | -120.687 | -0.19 | +16.52 | +29.58 |
| O24 | -120.716 | -0.16 | +16.90 | +28.75 |

The Madelung potentials are Ewald sums over point charges at the other nuclei. A higher one binds electrons more tightly, but it leaves out the atom's own charge and the shapes of its neighbours, so it need not follow small shifts. Their energy, E = ½ Σ qV, is -14.83 eV per atom with the Bader charges and -44.53 with the nominal ones.

## Thermal expansion and heat capacity of polymorph S50

The phonons here are calculated in the learned interatomic potential that was used for the structure search.

A harmonic crystal doesn't expand. A real one does because its frequencies change with strain, so that straining it can lower the phonons' free energy at the cost of some elastic energy. Two routes are taken. The first expands to first order about the static structure, which gives every direction. The second finds the least of the free energy over several volumes, which also gives the bulk modulus against temperature, but it keeps the static shape of the cell at each volume. Neither includes the change of frequency that the phonons' own amplitudes bring.

### Polymorph S50

The structure (Cm, 60 atoms) was taken from DFT and relaxed again in the learned potential, since phonons need a structure at rest in the forces that are used. Its volume went from 13.319 to 13.169 Å³ per atom, a change of −1.1%, and the furthest that an atom moved within the cell was 0.087 Å. The conventional cell is then a = 14.505, b = 8.377 and c = 14.045 Å, with α = 90.0°, β = 112.2° and γ = 90.0°.

The force constants come from moving each of the 60 atoms of the primitive cell by ±0.02 Å along three axes, in a supercell of 3240 atoms whose shortest repeat is 37.1 Å. On a mesh of 8×8×4 wave vectors, which avoids Γ, the frequencies reach 25.93 THz and average 12.03 THz. As interpolated, the lowest is imaginary, at 0.23i THz, and the 0.02% of the modes that are imaginary or under 0.1 THz are left out of every sum.



The mesh's modes are spread as follows, per atom of the crystal. Each mode is divided among the elements by their shares of its kinetic energy.

| Frequency (THz) | All | O | As | Ag | Au | Tl |
| --- | --- | --- | --- | --- | --- | --- |
| 0.00 to 0.86 | 0.0132 | 0.0019 | 0.0028 | 0.0016 | 0.0025 | 0.0043 |
| 0.86 to 1.73 | 0.1842 | 0.0064 | 0.0101 | 0.0571 | 0.0169 | 0.0937 |
| 1.73 to 2.59 | 0.2454 | 0.0091 | 0.0129 | 0.0845 | 0.0769 | 0.0620 |
| 2.59 to 3.46 | 0.1835 | 0.0191 | 0.0302 | 0.0465 | 0.0566 | 0.0311 |
| 3.46 to 4.32 | 0.0837 | 0.0207 | 0.0389 | 0.0053 | 0.0153 | 0.0036 |
| 4.32 to 5.19 | 0.0865 | 0.0265 | 0.0474 | 0.0019 | 0.0081 | 0.0025 |
| 5.19 to 6.05 | 0.0699 | 0.0205 | 0.0415 | 0.0009 | 0.0062 | 0.0009 |
| 6.05 to 6.92 | 0.0839 | 0.0215 | 0.0544 | 0.0004 | 0.0072 | 0.0004 |
| 6.92 to 7.78 | 0.0456 | 0.0159 | 0.0263 | 0.0002 | 0.0029 | 0.0002 |
| 7.78 to 8.64 | 0.1292 | 0.1049 | 0.0228 | 0.0004 | 0.0010 | 0.0001 |
| 8.64 to 9.51 | 0.1392 | 0.1099 | 0.0273 | 0.0003 | 0.0015 | 0.0002 |
| 9.51 to 10.37 | 0.1245 | 0.0950 | 0.0282 | 0.0003 | 0.0007 | 0.0002 |
| 10.37 to 11.24 | 0.1302 | 0.0924 | 0.0368 | 0.0002 | 0.0007 | 0.0001 |
| 11.24 to 12.10 | 0.0771 | 0.0389 | 0.0378 | 0.0001 | 0.0003 | 0.0000 |
| 12.10 to 12.97 | 0.0736 | 0.0343 | 0.0389 | 0.0000 | 0.0003 | 0.0000 |
| 12.97 to 13.83 | 0.0639 | 0.0391 | 0.0245 | 0.0000 | 0.0003 | 0.0000 |
| 13.83 to 14.70 | 0.0411 | 0.0298 | 0.0109 | 0.0000 | 0.0004 | 0.0000 |
| 14.70 to 15.56 | 0.0346 | 0.0270 | 0.0073 | 0.0000 | 0.0003 | 0.0000 |
| 15.56 to 16.42 | 0.0924 | 0.0892 | 0.0032 | 0.0000 | 0.0001 | 0.0000 |
| 16.42 to 17.29 | 0.0948 | 0.0856 | 0.0091 | 0.0000 | 0.0001 | 0.0000 |
| 17.29 to 18.15 | 0.1507 | 0.1323 | 0.0181 | 0.0000 | 0.0003 | 0.0000 |
| 18.15 to 19.02 | 0.1423 | 0.1228 | 0.0193 | 0.0000 | 0.0002 | 0.0000 |
| 19.02 to 19.88 | 0.0918 | 0.0798 | 0.0119 | 0.0000 | 0.0001 | 0.0000 |
| 19.88 to 20.75 | 0.1194 | 0.1092 | 0.0102 | 0.0000 | 0.0000 | 0.0000 |
| 20.75 to 21.61 | 0.0728 | 0.0624 | 0.0103 | 0.0000 | 0.0000 | 0.0000 |
| 21.61 to 22.48 | 0.1357 | 0.1234 | 0.0122 | 0.0000 | 0.0000 | 0.0000 |
| 22.48 to 23.34 | 0.1553 | 0.1507 | 0.0045 | 0.0000 | 0.0000 | 0.0000 |
| 23.34 to 24.20 | 0.0732 | 0.0716 | 0.0010 | 0.0000 | 0.0005 | 0.0000 |
| 24.20 to 25.07 | 0.0598 | 0.0583 | 0.0010 | 0.0000 | 0.0004 | 0.0000 |
| 25.07 to 25.93 | 0.0022 | 0.0020 | 0.0002 | 0.0000 | 0.0000 | 0.0000 |

#### Heat capacity and entropy

With x = hν/kT, a mode adds k·x²eˣ/(eˣ − 1)² to the heat capacity, k[x/(eˣ − 1) − ln(1 − e⁻ˣ)] to the entropy, and hν/2 + kT ln(1 − e⁻ˣ) to the free energy. These are averaged over the mesh, and given per atom. The mean square frequency is 201.11 THz², which corresponds to a Debye temperature of (h/k)·√(5⟨ν²⟩/3) = 879 K.

| T (K) | Free energy (meV) | Energy (meV) | Entropy (k) | Cv (k) | Cv (J/(g K)) |
| --- | --- | --- | --- | --- | --- |
| 0 | 74.60 | 74.60 | 0.0000 | 0.0000 | 0.0000 |
| 30 | 74.50 | 74.85 | 0.1367 | 0.2840 | 0.0403 |
| 40 | 74.34 | 75.15 | 0.2361 | 0.4092 | 0.0581 |
| 50 | 74.09 | 75.55 | 0.3391 | 0.5153 | 0.0732 |
| 75 | 73.09 | 76.91 | 0.5916 | 0.7392 | 0.1050 |
| 100 | 71.55 | 78.72 | 0.8322 | 0.9412 | 0.1337 |
| 125 | 69.51 | 80.96 | 1.0631 | 1.1333 | 0.1610 |
| 150 | 66.98 | 83.60 | 1.2861 | 1.3171 | 0.1871 |
| 200 | 60.51 | 90.01 | 1.7119 | 1.6510 | 0.2345 |
| 250 | 52.26 | 97.74 | 2.1111 | 1.9265 | 0.2737 |
| 300 | 42.36 | 106.53 | 2.4822 | 2.1422 | 0.3043 |
| 350 | 30.91 | 116.13 | 2.8254 | 2.3074 | 0.3278 |
| 400 | 18.05 | 126.35 | 3.1422 | 2.4336 | 0.3457 |
| 450 | 3.87 | 137.06 | 3.4347 | 2.5306 | 0.3595 |
| 500 | −11.52 | 148.13 | 3.7053 | 2.6061 | 0.3702 |
| 600 | −45.59 | 171.08 | 4.1907 | 2.7130 | 0.3854 |
| 700 | −83.57 | 194.78 | 4.6145 | 2.7827 | 0.3953 |
| 800 | −124.98 | 218.98 | 4.9894 | 2.8302 | 0.4020 |
| 900 | −169.45 | 243.52 | 5.3248 | 2.8639 | 0.4068 |
| 1000 | −216.66 | 268.31 | 5.6278 | 2.8886 | 0.4103 |

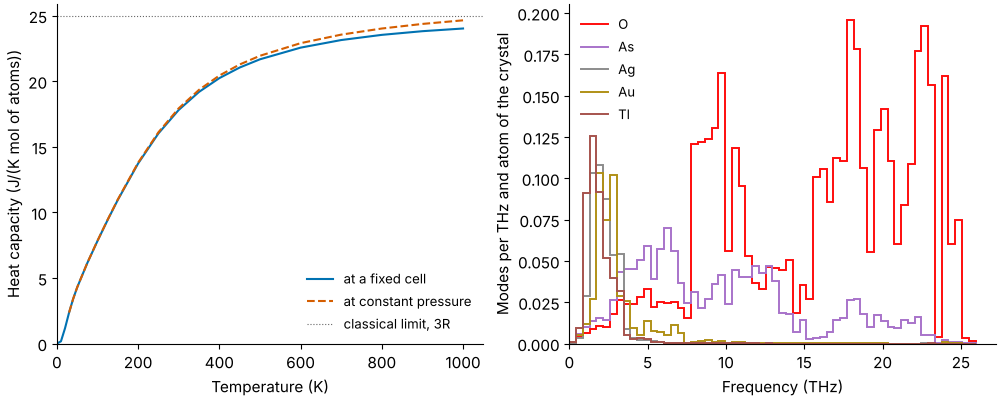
The lattice's heat capacity in S50 (left), and the density of the phonons from which it comes, divided among the elements by their shares of each mode's kinetic energy (right).

#### Stiffness

The cell was strained by ±0.6% in each of the six Voigt directions, with shears as engineering strains, and its atoms were relaxed each time. x, y and z are the Cartesian axes in which the conventional cell's unit vectors are a = (1.000, 0.000, 0.000), b = (0.000, 1.000, 0.000), c = (−0.378, 0.000, 0.926). Stresses are in GPa, and positive in tension.

| Strain | xx | yy | zz | yz | xz | xy | Energy (meV/atom) | Largest shift (Å) |
| --- | --- | --- | --- | --- | --- | --- | --- | --- |
| +xx | 1.357 | 0.521 | 0.185 | 0.000 | −0.007 | 0.000 | 0.335 | 0.013 |
| −xx | −1.394 | −0.540 | −0.199 | 0.000 | 0.004 | 0.000 | 0.342 | 0.013 |
| +yy | 0.522 | 1.316 | 0.129 | 0.000 | −0.010 | 0.000 | 0.325 | 0.013 |
| −yy | −0.539 | −1.347 | −0.135 | 0.000 | 0.012 | 0.000 | 0.330 | 0.013 |
| +zz | 0.178 | 0.125 | 0.526 | 0.000 | −0.027 | 0.000 | 0.132 | 0.027 |
| −zz | −0.206 | −0.140 | −0.583 | 0.000 | 0.020 | 0.000 | 0.141 | 0.026 |
| +yz | 0.001 | 0.000 | 0.004 | 0.041 | 0.000 | −0.014 | 0.010 | 0.028 |
| −yz | 0.001 | 0.000 | 0.004 | −0.041 | 0.000 | 0.014 | 0.010 | 0.028 |
| +xz | −0.008 | −0.012 | −0.029 | 0.000 | 0.066 | 0.000 | 0.016 | 0.017 |
| −xz | 0.003 | 0.010 | 0.017 | 0.000 | −0.066 | 0.000 | 0.016 | 0.017 |
| +xy | −0.002 | −0.001 | 0.000 | −0.014 | 0.000 | 0.412 | 0.101 | 0.006 |
| −xy | −0.002 | −0.001 | 0.000 | 0.014 | 0.000 | −0.412 | 0.101 | 0.006 |

Each column of the stiffness is the difference between two such stresses over 0.012. So C₁₁ = (1.357 − (−1.394))/0.012 = 229.3 GPa. Making the matrix symmetric and giving it the relaxed structure's symmetry changes no entry by more than 0.1 GPa.

| C (GPa) | xx | yy | zz | yz | xz | xy |
| --- | --- | --- | --- | --- | --- | --- |
| xx | 229.3 | 88.4 | 32.0 | 0.0 | −0.9 | 0.0 |
| yy | 88.4 | 222.0 | 22.1 | 0.0 | −1.8 | 0.0 |
| zz | 32.0 | 22.1 | 92.4 | 0.0 | −3.9 | 0.0 |
| yz | 0.0 | 0.0 | 0.0 | 6.8 | 0.0 | −2.4 |
| xz | −0.9 | −1.8 | −3.9 | 0.0 | 11.0 | 0.0 |
| xy | 0.0 | 0.0 | 0.0 | −2.4 | 0.0 | 68.6 |

Its least eigenvalue is 6.7 GPa, so it resists every strain. Its inverse is the compliance S, and one over the sum of S's upper left nine entries is the static bulk modulus under even pressure, 69.4 GPa.

#### Grüneisen parameters

The force constants were calculated again in each of the twelve strained cells. A mode with eigenvector e and angular frequency ω then has γᵢ = −⟨e|∂D/∂εᵢ|e⟩/(2ω²) = −∂ln ω/∂εᵢ, where D is the dynamical matrix, and its volume parameter is the mean of γ along x, y and z. The optical modes at Γ are these. Each tensor is given the relaxed structure's symmetry, since a supercell can have less. Modes within 0.005 THz share their mean. No separate long-range electric term is added to the phonons, so the splitting of longitudinal from transverse optical modes is missing at Γ and rough near it.

| Mode | THz | Mostly | γ xx | γ yy | γ zz | γ volume |
| --- | --- | --- | --- | --- | --- | --- |
| 4 | 0.73 | Tl 48% | 0.14 | 0.63 | −5.18 | −1.47 |
| 5 | 0.88 | As 45% | 5.72 | 2.04 | 8.14 | 5.30 |
| 6 | 1.12 | Tl 73% | 7.21 | −0.38 | 9.09 | 5.31 |
| 7 | 1.29 | Tl 88% | 0.00 | 1.86 | 0.48 | 0.78 |
| 8 | 1.30 | Ag 69% | 5.80 | −0.24 | 2.77 | 2.78 |
| 9 | 1.35 | Tl 85% | 0.33 | 1.03 | 0.87 | 0.75 |
| 10 | 1.37 | Ag 79% | 5.54 | −1.05 | −0.46 | 1.34 |
| 11 | 1.51 | Tl 89% | 3.49 | 0.70 | 4.67 | 2.95 |
| 12 | 1.61 | Ag 74% | 2.29 | 0.00 | −0.20 | 0.70 |
| 13 | 1.74 | Ag 63% | 2.11 | 0.40 | 0.92 | 1.15 |
| 14 | 1.80 | Tl 62% | 2.05 | 1.14 | 1.53 | 1.58 |
| 15 | 1.84 | Ag 46% | 1.26 | 0.68 | 0.15 | 0.70 |
| 16 | 1.89 | Tl 53% | 1.52 | 1.45 | 2.19 | 1.72 |
| 17 | 1.90 | Tl 42% | 1.52 | 1.45 | 2.19 | 1.72 |
| 18 | 1.98 | Au 41% | 1.90 | 1.60 | 1.61 | 1.71 |
| 19 | 2.03 | Tl 37% | 0.96 | 1.22 | 1.65 | 1.28 |
| 20 | 2.07 | Au 69% | 0.57 | 0.20 | 0.65 | 0.47 |
| 21 | 2.14 | Au 53% | 0.66 | 0.44 | 0.80 | 0.63 |
| 22 | 2.33 | Ag 80% | 2.66 | 1.82 | 3.08 | 2.52 |
| 23 | 2.38 | Au 36% | 1.94 | 1.11 | 1.69 | 1.58 |
| 24 | 2.47 | Au 86% | 1.74 | 0.87 | 0.25 | 0.95 |
| 25 | 2.47 | Tl 65% | 2.03 | 0.88 | 1.43 | 1.45 |
| 26 | 2.48 | Ag 41% | 0.73 | 0.20 | 2.26 | 1.06 |
| 27 | 2.64 | Ag 53% | 1.79 | 1.78 | 3.08 | 2.22 |
| 28 | 2.65 | Au 88% | 1.79 | 0.86 | 0.19 | 0.95 |
| 29 | 2.69 | Au 81% | 2.74 | 1.97 | 0.84 | 1.85 |
| 30 | 2.77 | Tl 60% | 1.49 | 0.65 | 2.00 | 1.38 |
| 31 | 2.86 | Ag 37% | 3.02 | 1.29 | 3.24 | 2.52 |
| 32 | 2.94 | Au 60% | 2.52 | 1.35 | 1.83 | 1.90 |
| 33 | 2.96 | Au 35% | 0.44 | 0.14 | 0.87 | 0.48 |
| 34 | 3.02 | Ag 35% | 2.15 | 1.13 | 4.31 | 2.53 |
| 35 | 3.17 | Tl 60% | 1.25 | 1.33 | 1.48 | 1.35 |
| 36 | 3.18 | Au 58% | 0.46 | 0.19 | 0.71 | 0.45 |
| 37 | 3.19 | Ag 57% | 2.10 | 3.12 | 4.10 | 3.11 |
| 38 | 3.25 | Ag 68% | 2.58 | 2.04 | 2.50 | 2.37 |
| 39 | 3.48 | Au 41% | 1.29 | 1.58 | 2.34 | 1.74 |
| 40 | 3.67 | Au 54% | 0.47 | 0.48 | 1.17 | 0.71 |
| 41 | 4.47 | As 60% | 0.66 | 0.32 | 0.38 | 0.45 |
| 42 | 4.65 | As 45% | 1.29 | 0.95 | 1.30 | 1.18 |
| 43 | 4.68 | As 58% | 0.64 | 0.57 | 0.48 | 0.56 |
| 44 | 4.89 | As 44% | 0.76 | 0.78 | 0.93 | 0.82 |
| 45 | 4.97 | As 86% | 0.07 | 0.12 | 0.28 | 0.16 |
| 46 | 4.99 | As 86% | 0.11 | 0.13 | 0.25 | 0.16 |
| 47 | 5.07 | As 86% | −0.03 | −0.06 | 0.04 | −0.01 |
| 48 | 5.11 | As 87% | −0.07 | −0.05 | 0.08 | −0.02 |
| 49 | 5.15 | As 51% | 0.69 | 0.76 | 0.55 | 0.66 |
| 50 | 5.57 | As 61% | 0.38 | 0.27 | 0.25 | 0.30 |
| 51 | 5.83 | O 34% | 0.23 | 0.51 | 0.38 | 0.37 |
| 52 | 6.29 | As 43% | 0.56 | 0.35 | 0.11 | 0.34 |
| 53 | 6.41 | As 92% | 0.37 | 0.42 | 0.19 | 0.33 |
| 54 | 6.43 | As 95% | 0.38 | 0.42 | 0.15 | 0.32 |
| 55 | 6.46 | As 43% | 0.49 | 0.52 | 0.37 | 0.46 |
| 56 | 6.61 | As 43% | 0.52 | 0.54 | 0.31 | 0.45 |
| 57 | 7.35 | O 49% | 0.27 | 1.82 | 0.30 | 0.79 |
| 58 | 7.44 | O 61% | 0.15 | 1.79 | −0.13 | 0.60 |
| 59 | 7.47 | O 51% | 1.85 | 0.21 | 0.22 | 0.76 |
| 60 | 7.50 | As 51% | 1.00 | 0.93 | 0.33 | 0.75 |
| 61 | 7.50 | O 50% | 1.00 | 0.93 | 0.33 | 0.75 |
| 62 | 7.71 | O 55% | 1.77 | 0.25 | 0.19 | 0.74 |
| 63 | 7.80 | O 53% | 0.98 | 0.75 | 0.19 | 0.64 |
| 64 | 7.80 | O 66% | 0.98 | 0.75 | 0.19 | 0.64 |
| 65 | 7.92 | O 92% | 1.02 | 0.94 | 0.17 | 0.71 |
| 66 | 8.00 | O 78% | 0.80 | 0.95 | 0.19 | 0.64 |
| 67 | 8.27 | O 95% | 1.42 | 0.85 | 0.24 | 0.84 |
| 68 | 8.30 | O 94% | 1.50 | 0.84 | 0.33 | 0.89 |
| 69 | 8.34 | O 96% | 0.98 | 1.07 | −0.20 | 0.62 |
| 70 | 8.63 | O 91% | 1.00 | 1.08 | −0.03 | 0.68 |
| 71 | 8.78 | O 92% | 1.08 | 0.89 | 0.00 | 0.66 |
| 72 | 8.87 | O 91% | 0.94 | 1.04 | 0.23 | 0.74 |
| 73 | 9.12 | O 83% | 1.49 | 0.71 | 0.11 | 0.77 |
| 74 | 9.23 | O 84% | 1.54 | 0.71 | 0.06 | 0.77 |
| 75 | 9.33 | O 83% | 0.90 | 1.30 | 0.13 | 0.78 |
| 76 | 9.42 | O 79% | 0.79 | 1.21 | 0.19 | 0.73 |
| 77 | 9.56 | O 85% | 0.67 | 1.33 | 0.16 | 0.72 |
| 78 | 9.67 | O 88% | 0.94 | 0.95 | 0.16 | 0.68 |
| 79 | 9.74 | O 91% | 1.04 | 0.90 | 0.19 | 0.71 |
| 80 | 9.80 | O 82% | 0.98 | 0.84 | 0.23 | 0.68 |
| 81 | 9.80 | O 85% | 0.98 | 0.84 | 0.23 | 0.68 |
| 82 | 9.80 | O 83% | 1.21 | 0.60 | 0.19 | 0.67 |
| 83 | 10.68 | As 53% | 1.49 | 1.15 | 0.17 | 0.94 |
| 84 | 10.74 | As 53% | 1.37 | 1.16 | 0.26 | 0.93 |
| 85 | 10.99 | O 60% | 1.22 | 1.23 | 0.17 | 0.87 |
| 86 | 11.05 | O 62% | 1.23 | 1.19 | 0.09 | 0.84 |
| 87 | 11.27 | O 73% | 0.80 | 0.56 | 0.09 | 0.49 |
| 88 | 11.29 | O 74% | 0.78 | 0.55 | 0.15 | 0.49 |
| 89 | 11.32 | O 84% | 1.32 | 1.27 | 0.08 | 0.89 |
| 90 | 11.46 | O 82% | 1.20 | 1.02 | 0.12 | 0.78 |
| 91 | 11.54 | O 65% | 0.66 | 0.95 | 0.12 | 0.58 |
| 92 | 11.60 | O 69% | 0.70 | 0.76 | 0.15 | 0.54 |
| 93 | 11.63 | O 63% | 0.66 | 0.85 | 0.06 | 0.52 |
| 94 | 11.70 | O 68% | 0.73 | 0.81 | 0.15 | 0.57 |
| 95 | 11.82 | O 65% | 0.93 | 0.77 | 0.12 | 0.60 |
| 96 | 11.86 | O 66% | 0.76 | 0.82 | 0.13 | 0.57 |
| 97 | 12.15 | O 60% | 1.04 | 0.77 | 0.15 | 0.65 |
| 98 | 12.22 | O 57% | 1.01 | 0.77 | 0.16 | 0.65 |
| 99 | 12.23 | O 53% | 0.78 | 0.92 | 0.24 | 0.65 |
| 100 | 12.38 | O 52% | 0.83 | 0.85 | 0.23 | 0.64 |
| 101 | 12.47 | As 86% | 0.79 | 1.07 | 0.15 | 0.67 |
| 102 | 12.50 | As 72% | 0.90 | 1.05 | 0.18 | 0.71 |
| 103 | 12.65 | As 81% | 1.05 | 0.74 | 0.27 | 0.69 |
| 104 | 12.68 | As 75% | 1.04 | 0.75 | 0.28 | 0.69 |
| 105 | 13.91 | O 84% | 0.91 | 0.83 | 0.10 | 0.61 |
| 106 | 13.95 | O 84% | 0.88 | 0.85 | 0.10 | 0.61 |
| 107 | 15.18 | O 71% | 0.87 | 0.72 | 0.23 | 0.61 |
| 108 | 15.23 | O 70% | 0.85 | 0.74 | 0.26 | 0.62 |
| 109 | 15.34 | O 97% | 1.84 | 1.63 | 0.04 | 1.17 |
| 110 | 15.38 | O 98% | 1.81 | 1.64 | 0.09 | 1.18 |
| 111 | 15.42 | O 98% | 1.63 | 1.66 | 0.19 | 1.16 |
| 112 | 15.78 | O 98% | 1.57 | 1.53 | 0.20 | 1.10 |
| 113 | 16.04 | O 95% | 1.72 | 1.12 | 0.13 | 0.99 |
| 114 | 16.07 | O 96% | 1.74 | 1.14 | 0.15 | 1.01 |
| 115 | 16.31 | O 98% | 1.38 | 1.63 | 0.22 | 1.08 |
| 116 | 16.46 | O 97% | 1.38 | 1.67 | 0.25 | 1.10 |
| 117 | 16.79 | O 87% | 0.96 | 1.75 | 0.16 | 0.96 |
| 118 | 16.92 | O 82% | 1.53 | 1.09 | 0.26 | 0.96 |
| 119 | 16.97 | O 87% | 1.05 | 1.53 | 0.40 | 0.99 |
| 120 | 17.19 | O 86% | 1.49 | 1.12 | 0.31 | 0.97 |
| 121 | 17.26 | O 87% | 1.39 | 1.45 | 0.18 | 1.00 |
| 122 | 17.43 | O 87% | 1.69 | 1.37 | 0.26 | 1.11 |
| 123 | 17.46 | O 87% | 1.56 | 1.52 | 0.21 | 1.10 |
| 124 | 17.65 | O 89% | 1.50 | 1.42 | 0.15 | 1.02 |
| 125 | 17.77 | O 87% | 1.55 | 0.88 | 0.20 | 0.88 |
| 126 | 17.79 | O 87% | 0.86 | 1.47 | 0.12 | 0.82 |
| 127 | 18.01 | O 82% | 0.87 | 1.65 | 0.13 | 0.88 |
| 128 | 18.07 | O 89% | 1.00 | 1.45 | 0.27 | 0.91 |
| 129 | 18.11 | O 82% | 1.30 | 1.35 | 0.16 | 0.93 |
| 130 | 18.18 | O 89% | 0.96 | 1.34 | 0.25 | 0.85 |
| 131 | 18.24 | O 87% | 1.02 | 1.28 | 0.19 | 0.83 |
| 132 | 18.36 | O 92% | 1.72 | 0.96 | 0.15 | 0.94 |
| 133 | 18.46 | O 81% | 1.07 | 1.23 | 0.06 | 0.79 |
| 134 | 18.51 | O 82% | 1.10 | 1.27 | 0.24 | 0.87 |
| 135 | 18.62 | O 82% | 1.53 | 0.88 | 0.22 | 0.88 |
| 136 | 18.65 | O 82% | 1.23 | 1.01 | 0.23 | 0.82 |
| 137 | 18.76 | O 88% | 1.52 | 0.97 | 0.29 | 0.92 |
| 138 | 18.90 | O 82% | 1.14 | 0.99 | 0.11 | 0.75 |
| 139 | 19.27 | O 86% | 1.15 | 1.04 | 0.06 | 0.75 |
| 140 | 19.42 | O 97% | 1.09 | 1.29 | 0.07 | 0.82 |
| 141 | 19.42 | O 88% | 1.19 | 1.06 | −0.01 | 0.75 |
| 142 | 19.55 | O 92% | 1.23 | 1.07 | 0.14 | 0.81 |
| 143 | 19.55 | O 98% | 1.02 | 1.33 | 0.05 | 0.80 |
| 144 | 19.71 | O 89% | 1.45 | 0.83 | 0.11 | 0.80 |
| 145 | 19.78 | O 93% | 1.26 | 0.96 | 0.14 | 0.78 |
| 146 | 19.84 | O 97% | 0.96 | 1.41 | 0.06 | 0.81 |
| 147 | 19.89 | O 98% | 0.89 | 1.32 | 0.10 | 0.77 |
| 148 | 19.92 | O 93% | 1.19 | 1.03 | 0.09 | 0.77 |
| 149 | 20.59 | O 69% | 0.95 | 0.86 | −0.03 | 0.59 |
| 150 | 20.69 | O 96% | 1.41 | 1.30 | 0.10 | 0.94 |
| 151 | 20.76 | O 96% | 1.37 | 1.41 | 0.09 | 0.96 |
| 152 | 21.40 | O 88% | 1.06 | 0.79 | 0.10 | 0.65 |
| 153 | 21.44 | O 89% | 0.93 | 1.22 | 0.10 | 0.75 |
| 154 | 21.65 | O 89% | 1.02 | 1.30 | 0.14 | 0.82 |
| 155 | 21.70 | O 87% | 1.23 | 0.83 | 0.09 | 0.71 |
| 156 | 21.84 | O 90% | 0.93 | 1.25 | 0.03 | 0.74 |
| 157 | 21.87 | O 88% | 1.15 | 0.81 | 0.06 | 0.67 |
| 158 | 21.91 | O 92% | 0.89 | 0.73 | 0.11 | 0.58 |
| 159 | 22.01 | O 89% | 0.99 | 1.14 | 0.12 | 0.75 |
| 160 | 22.13 | O 98% | 1.10 | 1.09 | 0.11 | 0.76 |
| 161 | 22.25 | O 95% | 0.98 | 1.07 | 0.19 | 0.74 |
| 162 | 22.26 | O 92% | 0.90 | 0.76 | 0.09 | 0.58 |
| 163 | 22.52 | O 99% | 0.41 | 0.43 | 0.13 | 0.32 |
| 164 | 22.60 | O 97% | 0.51 | 0.57 | 0.19 | 0.42 |
| 165 | 22.62 | O 99% | 0.54 | 0.43 | 0.21 | 0.39 |
| 166 | 22.71 | O 97% | 0.45 | 0.46 | 0.10 | 0.34 |
| 167 | 22.77 | O 98% | 0.51 | 0.37 | 0.20 | 0.36 |
| 168 | 23.01 | O 98% | 0.56 | 0.54 | 0.19 | 0.43 |
| 169 | 23.02 | O 98% | 0.50 | 0.41 | 0.18 | 0.36 |
| 170 | 23.12 | O 98% | 0.48 | 0.47 | 0.20 | 0.38 |
| 171 | 23.22 | O 87% | 0.64 | 0.52 | 0.24 | 0.47 |
| 172 | 23.25 | O 94% | 0.53 | 0.55 | 0.18 | 0.42 |
| 173 | 23.80 | O 99% | 0.32 | 0.07 | 0.48 | 0.29 |
| 174 | 23.89 | O 98% | 0.19 | 0.26 | 0.49 | 0.31 |
| 175 | 24.10 | O 98% | 0.37 | 0.09 | 0.49 | 0.32 |
| 176 | 24.16 | O 98% | 0.31 | 0.11 | 0.50 | 0.31 |
| 177 | 24.38 | O 95% | 0.28 | 0.38 | 0.46 | 0.37 |
| 178 | 24.58 | O 97% | 0.19 | 0.35 | 0.55 | 0.36 |
| 179 | 24.98 | O 98% | 0.29 | 0.34 | 0.53 | 0.39 |
| 180 | 25.07 | O 92% | 0.45 | 0.48 | 0.45 | 0.46 |

Over the whole mesh, with the branches numbered by frequency at each wave vector:

| Branch | Range (THz) | Mean γ | Its standard deviation | Heat capacity at 300 K (k) | Mostly |
| --- | --- | --- | --- | --- | --- |
| 1 | 0.23i to 1.05 | 1.18 | 1.85 | 0.967 | Tl 48% |
| 2 | 0.26 to 1.17 | 2.43 | 1.66 | 0.998 | Tl 63% |
| 3 | 0.46 to 1.21 | 1.44 | 1.15 | 0.997 | Tl 58% |
| 4 | 0.73 to 1.29 | 1.29 | 1.02 | 0.997 | Tl 60% |
| 5 | 0.95 to 1.34 | 1.42 | 0.85 | 0.997 | Tl 40% |
| 6 | 1.14 to 1.41 | 1.28 | 0.92 | 0.996 | Tl 47% |
| 7 | 1.26 to 1.48 | 1.24 | 0.35 | 0.996 | Tl 47% |
| 8 | 1.31 to 1.54 | 1.06 | 0.44 | 0.995 | Tl 57% |
| 9 | 1.36 to 1.62 | 1.24 | 0.59 | 0.995 | Tl 57% |
| 10 | 1.38 to 1.67 | 1.30 | 0.52 | 0.995 | Ag 44% |
| 11 | 1.51 to 1.72 | 1.47 | 0.55 | 0.994 | Tl 44% |
| 12 | 1.60 to 1.77 | 1.10 | 0.28 | 0.994 | Ag 46% |
| 13 | 1.70 to 1.85 | 1.30 | 0.25 | 0.993 | Tl 43% |
| 14 | 1.75 to 1.88 | 1.22 | 0.30 | 0.993 | Ag 32% |
| 15 | 1.83 to 1.92 | 1.35 | 0.30 | 0.993 | Au 32% |
| 16 | 1.85 to 1.95 | 1.20 | 0.28 | 0.992 | Au 37% |
| 17 | 1.90 to 2.03 | 1.28 | 0.28 | 0.992 | Au 40% |
| 18 | 1.95 to 2.06 | 1.21 | 0.37 | 0.991 | Au 44% |
| 19 | 2.02 to 2.12 | 1.27 | 0.35 | 0.991 | Ag 34% |
| 20 | 2.05 to 2.16 | 1.28 | 0.44 | 0.991 | Ag 40% |
| 21 | 2.08 to 2.21 | 1.22 | 0.32 | 0.990 | Ag 46% |
| 22 | 2.17 to 2.33 | 1.69 | 0.36 | 0.989 | Ag 46% |
| 23 | 2.24 to 2.42 | 1.85 | 0.30 | 0.988 | Ag 47% |
| 24 | 2.33 to 2.46 | 1.52 | 0.40 | 0.988 | Au 39% |
| 25 | 2.39 to 2.53 | 1.21 | 0.34 | 0.987 | Au 63% |
| 26 | 2.44 to 2.61 | 1.36 | 0.30 | 0.987 | Au 38% |
| 27 | 2.53 to 2.65 | 1.64 | 0.34 | 0.986 | Ag 41% |
| 28 | 2.59 to 2.70 | 1.87 | 0.27 | 0.985 | Au 58% |
| 29 | 2.68 to 2.88 | 1.99 | 0.35 | 0.984 | Au 45% |
| 30 | 2.71 to 2.93 | 1.67 | 0.37 | 0.983 | Au 33% |
| 31 | 2.80 to 2.95 | 1.79 | 0.36 | 0.983 | Au 46% |
| 32 | 2.88 to 3.01 | 1.79 | 0.38 | 0.982 | Au 39% |
| 33 | 2.96 to 3.16 | 1.59 | 0.54 | 0.981 | Au 28% |
| 34 | 3.01 to 3.27 | 1.55 | 0.46 | 0.979 | As 25% |
| 35 | 3.09 to 3.32 | 1.61 | 0.61 | 0.978 | Ag 29% |
| 36 | 3.14 to 3.36 | 1.38 | 0.64 | 0.978 | As 27% |
| 37 | 3.24 to 3.42 | 1.90 | 0.73 | 0.977 | Ag 40% |
| 38 | 3.30 to 3.69 | 1.11 | 0.78 | 0.975 | As 32% |
| 39 | 3.44 to 3.80 | 0.72 | 0.40 | 0.972 | As 42% |
| 40 | 3.63 to 3.97 | 0.69 | 0.37 | 0.970 | As 41% |
| 41 | 3.70 to 4.50 | 0.46 | 0.20 | 0.967 | As 50% |
| 42 | 3.80 to 4.62 | 0.39 | 0.18 | 0.965 | As 52% |
| 43 | 4.01 to 4.67 | 0.54 | 0.25 | 0.962 | As 53% |
| 44 | 4.16 to 4.92 | 0.49 | 0.21 | 0.959 | As 58% |
| 45 | 4.36 to 5.05 | 0.55 | 0.25 | 0.954 | As 57% |
| 46 | 4.56 to 5.13 | 0.61 | 0.16 | 0.951 | As 53% |
| 47 | 4.70 to 5.22 | 0.52 | 0.15 | 0.949 | As 54% |
| 48 | 4.92 to 5.41 | 0.62 | 0.12 | 0.946 | As 55% |
| 49 | 5.14 to 5.78 | 0.61 | 0.08 | 0.942 | As 53% |
| 50 | 5.44 to 5.89 | 0.48 | 0.14 | 0.936 | As 56% |
| 51 | 5.63 to 5.95 | 0.46 | 0.11 | 0.932 | As 60% |
| 52 | 5.69 to 6.27 | 0.44 | 0.09 | 0.927 | As 65% |
| 53 | 5.73 to 6.42 | 0.50 | 0.11 | 0.922 | As 70% |
| 54 | 5.95 to 6.61 | 0.49 | 0.16 | 0.919 | As 72% |
| 55 | 6.24 to 6.68 | 0.49 | 0.12 | 0.915 | As 64% |
| 56 | 6.38 to 6.84 | 0.46 | 0.11 | 0.911 | As 60% |
| 57 | 6.46 to 7.25 | 0.51 | 0.16 | 0.907 | As 58% |
| 58 | 6.56 to 7.43 | 0.57 | 0.09 | 0.901 | As 53% |
| 59 | 6.70 to 7.88 | 0.64 | 0.07 | 0.892 | As 62% |
| 60 | 7.05 to 8.03 | 0.61 | 0.06 | 0.889 | As 61% |
| 61 | 7.55 to 8.09 | 0.76 | 0.05 | 0.877 | O 82% |
| 62 | 7.83 to 8.18 | 0.72 | 0.06 | 0.874 | O 81% |
| 63 | 7.83 to 8.27 | 0.75 | 0.03 | 0.870 | O 84% |
| 64 | 7.91 to 8.31 | 0.76 | 0.04 | 0.869 | O 83% |
| 65 | 7.95 to 8.47 | 0.71 | 0.04 | 0.864 | O 86% |
| 66 | 8.03 to 8.56 | 0.69 | 0.04 | 0.861 | O 83% |
| 67 | 8.27 to 8.68 | 0.74 | 0.04 | 0.858 | O 82% |
| 68 | 8.32 to 8.81 | 0.73 | 0.04 | 0.855 | O 80% |
| 69 | 8.35 to 8.96 | 0.73 | 0.04 | 0.851 | O 79% |
| 70 | 8.64 to 9.03 | 0.73 | 0.05 | 0.848 | O 80% |
| 71 | 8.74 to 9.07 | 0.70 | 0.03 | 0.846 | O 81% |
| 72 | 8.86 to 9.18 | 0.72 | 0.05 | 0.843 | O 78% |
| 73 | 9.07 to 9.36 | 0.74 | 0.04 | 0.837 | O 76% |
| 74 | 9.20 to 9.44 | 0.72 | 0.05 | 0.835 | O 76% |
| 75 | 9.22 to 9.57 | 0.70 | 0.05 | 0.831 | O 78% |
| 76 | 9.33 to 9.63 | 0.68 | 0.05 | 0.829 | O 79% |
| 77 | 9.43 to 9.69 | 0.67 | 0.05 | 0.826 | O 80% |
| 78 | 9.50 to 9.75 | 0.66 | 0.03 | 0.824 | O 79% |
| 79 | 9.60 to 9.98 | 0.66 | 0.05 | 0.821 | O 77% |
| 80 | 9.71 to 10.02 | 0.65 | 0.04 | 0.819 | O 78% |
| 81 | 9.77 to 10.20 | 0.68 | 0.04 | 0.815 | O 71% |
| 82 | 9.79 to 10.29 | 0.68 | 0.05 | 0.813 | O 72% |
| 83 | 10.16 to 10.65 | 0.82 | 0.06 | 0.801 | O 72% |
| 84 | 10.26 to 10.72 | 0.80 | 0.04 | 0.798 | O 73% |
| 85 | 10.33 to 11.00 | 0.76 | 0.04 | 0.793 | O 75% |
| 86 | 10.36 to 11.03 | 0.76 | 0.03 | 0.791 | O 75% |
| 87 | 10.49 to 11.25 | 0.72 | 0.06 | 0.786 | O 74% |
| 88 | 10.56 to 11.29 | 0.73 | 0.06 | 0.784 | O 74% |
| 89 | 10.62 to 11.47 | 0.74 | 0.06 | 0.780 | O 73% |
| 90 | 10.69 to 11.51 | 0.76 | 0.06 | 0.777 | O 73% |
| 91 | 10.79 to 11.57 | 0.71 | 0.07 | 0.774 | O 63% |
| 92 | 10.89 to 11.62 | 0.70 | 0.09 | 0.771 | O 62% |
| 93 | 10.99 to 11.78 | 0.71 | 0.04 | 0.758 | O 52% |
| 94 | 11.05 to 11.90 | 0.68 | 0.03 | 0.756 | O 51% |
| 95 | 11.17 to 12.15 | 0.67 | 0.05 | 0.749 | As 58% |
| 96 | 11.24 to 12.29 | 0.66 | 0.05 | 0.746 | As 62% |
| 97 | 12.09 to 12.81 | 0.59 | 0.02 | 0.728 | As 53% |
| 98 | 12.10 to 12.84 | 0.59 | 0.03 | 0.726 | As 55% |
| 99 | 12.28 to 13.02 | 0.60 | 0.02 | 0.715 | O 54% |
| 100 | 12.34 to 13.11 | 0.59 | 0.02 | 0.712 | O 55% |
| 101 | 12.52 to 13.35 | 0.61 | 0.03 | 0.705 | As 52% |
| 102 | 12.63 to 13.43 | 0.60 | 0.02 | 0.702 | O 50% |
| 103 | 12.68 to 13.74 | 0.60 | 0.03 | 0.690 | O 63% |
| 104 | 12.72 to 13.83 | 0.59 | 0.03 | 0.685 | O 69% |
| 105 | 13.82 to 14.27 | 0.61 | 0.02 | 0.670 | O 72% |
| 106 | 13.88 to 14.38 | 0.61 | 0.03 | 0.666 | O 72% |
| 107 | 14.48 to 15.16 | 0.63 | 0.01 | 0.639 | O 72% |
| 108 | 14.57 to 15.28 | 0.63 | 0.01 | 0.636 | O 70% |
| 109 | 15.35 to 15.81 | 1.15 | 0.01 | 0.609 | O 97% |
| 110 | 15.39 to 16.00 | 1.12 | 0.04 | 0.605 | O 96% |
| 111 | 15.42 to 16.12 | 1.16 | 0.01 | 0.602 | O 96% |
| 112 | 15.78 to 16.23 | 1.12 | 0.03 | 0.595 | O 97% |
| 113 | 16.01 to 16.30 | 1.07 | 0.04 | 0.589 | O 96% |
| 114 | 16.06 to 16.44 | 1.06 | 0.04 | 0.585 | O 97% |
| 115 | 16.29 to 16.70 | 1.09 | 0.05 | 0.577 | O 93% |
| 116 | 16.43 to 16.76 | 1.06 | 0.03 | 0.572 | O 93% |
| 117 | 16.70 to 16.94 | 1.04 | 0.04 | 0.564 | O 90% |
| 118 | 16.86 to 17.05 | 1.05 | 0.04 | 0.560 | O 88% |
| 119 | 16.96 to 17.24 | 1.04 | 0.03 | 0.555 | O 88% |
| 120 | 17.13 to 17.35 | 1.02 | 0.03 | 0.550 | O 89% |
| 121 | 17.29 to 17.54 | 1.01 | 0.03 | 0.544 | O 88% |
| 122 | 17.40 to 17.65 | 0.97 | 0.04 | 0.540 | O 87% |
| 123 | 17.45 to 17.76 | 0.92 | 0.05 | 0.535 | O 88% |
| 124 | 17.62 to 17.82 | 0.90 | 0.05 | 0.532 | O 89% |
| 125 | 17.73 to 17.92 | 0.89 | 0.03 | 0.529 | O 88% |
| 126 | 17.79 to 18.03 | 0.86 | 0.04 | 0.525 | O 88% |
| 127 | 17.96 to 18.06 | 0.85 | 0.04 | 0.522 | O 88% |
| 128 | 17.99 to 18.16 | 0.85 | 0.06 | 0.520 | O 88% |
| 129 | 18.07 to 18.19 | 0.85 | 0.06 | 0.518 | O 87% |
| 130 | 18.13 to 18.24 | 0.83 | 0.04 | 0.516 | O 87% |
| 131 | 18.21 to 18.32 | 0.86 | 0.05 | 0.514 | O 87% |
| 132 | 18.28 to 18.44 | 0.85 | 0.04 | 0.510 | O 87% |
| 133 | 18.34 to 18.51 | 0.85 | 0.03 | 0.508 | O 86% |
| 134 | 18.41 to 18.60 | 0.85 | 0.04 | 0.504 | O 86% |
| 135 | 18.49 to 18.72 | 0.85 | 0.03 | 0.501 | O 86% |
| 136 | 18.60 to 18.82 | 0.83 | 0.04 | 0.497 | O 86% |
| 137 | 18.70 to 19.00 | 0.77 | 0.05 | 0.493 | O 86% |
| 138 | 18.89 to 19.22 | 0.77 | 0.03 | 0.486 | O 84% |
| 139 | 19.10 to 19.62 | 0.71 | 0.05 | 0.475 | O 84% |
| 140 | 19.32 to 19.76 | 0.72 | 0.03 | 0.469 | O 86% |
| 141 | 19.40 to 19.89 | 0.73 | 0.03 | 0.466 | O 86% |
| 142 | 19.53 to 19.95 | 0.76 | 0.03 | 0.462 | O 88% |
| 143 | 19.58 to 20.03 | 0.78 | 0.04 | 0.459 | O 89% |
| 144 | 19.68 to 20.10 | 0.82 | 0.06 | 0.456 | O 91% |
| 145 | 19.75 to 20.24 | 0.81 | 0.05 | 0.453 | O 91% |
| 146 | 19.83 to 20.39 | 0.81 | 0.03 | 0.449 | O 92% |
| 147 | 19.92 to 20.47 | 0.83 | 0.04 | 0.446 | O 94% |
| 148 | 19.93 to 20.55 | 0.80 | 0.06 | 0.443 | O 90% |
| 149 | 20.48 to 20.69 | 0.89 | 0.05 | 0.434 | O 93% |
| 150 | 20.60 to 20.76 | 0.92 | 0.04 | 0.431 | O 94% |
| 151 | 20.62 to 21.36 | 0.74 | 0.05 | 0.422 | O 86% |
| 152 | 20.76 to 21.44 | 0.73 | 0.05 | 0.417 | O 86% |
| 153 | 20.97 to 21.66 | 0.73 | 0.06 | 0.412 | O 86% |
| 154 | 21.21 to 21.71 | 0.70 | 0.03 | 0.406 | O 85% |
| 155 | 21.37 to 21.89 | 0.69 | 0.05 | 0.402 | O 85% |
| 156 | 21.56 to 21.97 | 0.69 | 0.06 | 0.395 | O 87% |
| 157 | 21.87 to 22.03 | 0.66 | 0.06 | 0.391 | O 92% |
| 158 | 21.92 to 22.14 | 0.69 | 0.06 | 0.388 | O 92% |
| 159 | 22.01 to 22.17 | 0.69 | 0.06 | 0.386 | O 93% |
| 160 | 22.12 to 22.27 | 0.69 | 0.04 | 0.384 | O 93% |
| 161 | 22.17 to 22.36 | 0.70 | 0.04 | 0.382 | O 92% |
| 162 | 22.26 to 22.53 | 0.66 | 0.10 | 0.379 | O 91% |
| 163 | 22.36 to 22.59 | 0.59 | 0.16 | 0.375 | O 92% |
| 164 | 22.52 to 22.63 | 0.33 | 0.06 | 0.372 | O 98% |
| 165 | 22.61 to 22.69 | 0.39 | 0.01 | 0.370 | O 98% |
| 166 | 22.65 to 22.77 | 0.38 | 0.04 | 0.369 | O 97% |
| 167 | 22.68 to 23.02 | 0.37 | 0.03 | 0.367 | O 97% |
| 168 | 22.73 to 23.04 | 0.40 | 0.04 | 0.365 | O 96% |
| 169 | 22.94 to 23.12 | 0.39 | 0.02 | 0.360 | O 98% |
| 170 | 23.05 to 23.24 | 0.40 | 0.02 | 0.357 | O 97% |
| 171 | 23.08 to 23.42 | 0.38 | 0.04 | 0.355 | O 97% |
| 172 | 23.23 to 23.62 | 0.39 | 0.05 | 0.351 | O 96% |
| 173 | 23.78 to 23.83 | 0.29 | 0.00 | 0.336 | O 99% |
| 174 | 23.84 to 23.91 | 0.29 | 0.01 | 0.335 | O 98% |
| 175 | 24.08 to 24.13 | 0.31 | 0.00 | 0.328 | O 98% |
| 176 | 24.15 to 24.30 | 0.31 | 0.01 | 0.326 | O 98% |
| 177 | 24.18 to 24.51 | 0.33 | 0.03 | 0.324 | O 97% |
| 178 | 24.53 to 24.77 | 0.35 | 0.01 | 0.316 | O 98% |
| 179 | 24.83 to 25.05 | 0.39 | 0.01 | 0.308 | O 98% |
| 180 | 24.97 to 25.93 | 0.41 | 0.06 | 0.303 | O 97% |

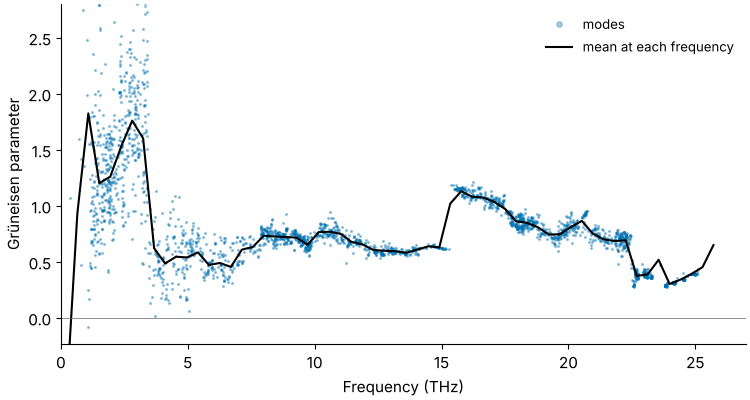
The volume Grüneisen parameters of 2,500 modes of S50 picked at random from the mesh, of which 17 lie outside the plot. A positive one softens as the crystal swells. Modes with a negative one hold 0.3% of the heat capacity at 300 K.

#### Expansion to first order

Warming at a fixed cell builds up a thermal pressure, positive in compression, whose slope with temperature is Σ c·γᵢ/V over the modes, where c is a mode's heat capacity. Letting the cell yield turns that into α = S·Σ c·γ/V. At 300 K, Cv = 2.1422 k per atom and V = 13.169 Å³ per atom, so Cv/V = 2.2459 MPa/K.

| Direction | γ, weighted by heat capacity | Thermal pressure's slope (MPa/K) | α (10⁻⁶/K) |
| --- | --- | --- | --- |
| xx | 1.203 | 2.701 | 8.49 |
| yy | 0.875 | 1.965 | 4.19 |
| zz | 0.664 | 1.491 | 11.54 |
| yz | 0.000 | 0.000 | 0.00 |
| xz | −0.102 | −0.229 | −15.26 |
| xy | 0.000 | 0.000 | 0.00 |

The first three add up to a volume coefficient of 24.2×10⁻⁶/K, and the shears are engineering strains. The tensor's principal values are 2.2, 4.2, 17.8×10⁻⁶/K. Zero-point motion alone swells the static cell by 0.62% in volume. The heat capacity at constant pressure adds T·V·α·C·α, which is 0.0148 k per atom at 300 K.

| T (K) | γ = αBV/Cv | α along a (10⁻⁶/K) | along b | along c | α volume | Volume over the static one (%) | Cp (J/(K mol of atoms)) |
| --- | --- | --- | --- | --- | --- | --- | --- |
| 30 | 1.458 | 1.89 | −0.41 | 5.28 | 6.25 | 0.626 | 2.362 |
| 40 | 1.404 | 2.50 | −0.35 | 7.90 | 8.67 | 0.634 | 3.404 |
| 50 | 1.347 | 2.93 | −0.25 | 9.86 | 10.49 | 0.643 | 4.289 |
| 75 | 1.204 | 3.71 | 0.10 | 12.74 | 13.44 | 0.673 | 6.156 |
| 100 | 1.084 | 4.38 | 0.55 | 14.12 | 15.41 | 0.710 | 7.842 |
| 125 | 0.993 | 5.03 | 1.07 | 14.87 | 17.00 | 0.750 | 9.448 |
| 150 | 0.925 | 5.66 | 1.61 | 15.33 | 18.40 | 0.795 | 10.986 |
| 200 | 0.835 | 6.82 | 2.64 | 15.87 | 20.83 | 0.893 | 13.787 |
| 250 | 0.782 | 7.76 | 3.52 | 16.21 | 22.75 | 1.002 | 16.107 |
| 300 | 0.749 | 8.49 | 4.19 | 16.45 | 24.23 | 1.120 | 17.934 |
| 350 | 0.728 | 9.04 | 4.71 | 16.62 | 25.35 | 1.244 | 19.344 |
| 400 | 0.713 | 9.45 | 5.10 | 16.75 | 26.20 | 1.373 | 20.429 |
| 450 | 0.703 | 9.76 | 5.40 | 16.85 | 26.85 | 1.505 | 21.273 |
| 500 | 0.695 | 10.00 | 5.63 | 16.92 | 27.35 | 1.641 | 21.937 |
| 600 | 0.685 | 10.34 | 5.95 | 17.03 | 28.06 | 1.918 | 22.899 |
| 700 | 0.679 | 10.56 | 6.16 | 17.10 | 28.52 | 2.201 | 23.550 |
| 800 | 0.675 | 10.71 | 6.31 | 17.15 | 28.83 | 2.488 | 24.015 |
| 900 | 0.672 | 10.82 | 6.41 | 17.19 | 29.05 | 2.778 | 24.365 |
| 1000 | 0.670 | 10.89 | 6.48 | 17.21 | 29.22 | 3.069 | 24.639 |

Under 30 K the mesh is too coarse for the few modes that count.

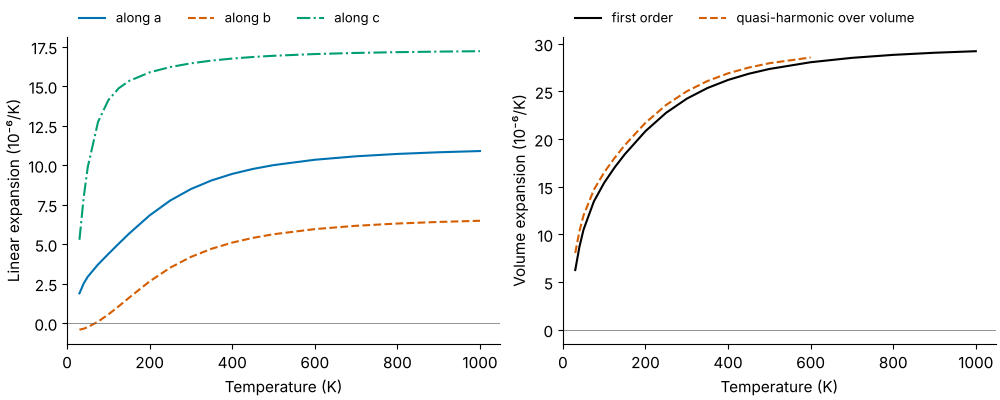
The coefficients of thermal expansion of S50, along the conventional cell's axes to first order (left) and of its volume (right). The quasi-harmonic curve ends where its least free energy leaves the volumes in the fit, or at 1,000 K.

#### The quasi-harmonic approximation over volume

At each of these volumes the cell's shape and the atoms were relaxed in the static potential, and the phonons were calculated again. Energies are in meV per atom, the static one being measured from the static minimum.

| Change (%) | Volume (Å³/atom) | Static energy | Static pressure (GPa) | Lowest mode (THz) | Mean (THz) | Phonons' free energy at 0 K | 300 K | 600 K | 900 K | In the fit |
| --- | --- | --- | --- | --- | --- | --- | --- | --- | --- | --- |
| −3.5 | 12.708 | 4.03 | 2.978 | 0.22i | 12.260 | 76.05 | 44.85 | −41.37 | −163.35 | yes |
| −2.0 | 12.906 | 1.24 | 1.571 | 0.22i | 12.151 | 75.38 | 43.69 | −43.34 | −166.21 | yes |
| −1.0 | 13.037 | 0.30 | 0.741 | 0.22i | 12.085 | 74.97 | 43.00 | −44.50 | −167.87 | yes |
| 0.0 | 13.169 | 0.00 | 0.000 | 0.23i | 12.026 | 74.60 | 42.36 | −45.59 | −169.45 | yes |
| 1.0 | 13.301 | 0.27 | −0.641 | 0.24i | 11.972 | 74.27 | 41.74 | −46.65 | −170.98 | yes |
| 2.0 | 13.432 | 1.01 | −1.112 | 0.27i | 11.931 | 74.01 | 41.16 | −47.67 | −172.48 | yes |
| 3.5 | 13.630 | 2.28 | −0.863 | 0.25i | 11.952 | 74.15 | 41.46 | −47.14 | −171.69 | no |
| 5.0 | 13.827 | 3.66 | −1.370 | 0.27i | 11.904 | 73.85 | 40.92 | −48.07 | −173.04 | no |
| 7.0 | 14.091 | 6.43 | −1.988 | 0.26i | 11.840 | 73.45 | 40.13 | −49.46 | −175.06 | no |
| 9.5 | 14.420 | 10.64 | −2.114 | 0.38i | 11.815 | 73.30 | 39.81 | −49.99 | −175.80 | no |

Modes that are imaginary or under 0.1 THz are left out of the sums, and take their entropy with them. So the fit uses the longest run of volumes round the static one in which a real lowest mode keeps a third of its frequency, the share that is left out changes by under 0.05%, the cell relaxed, and the results lie on smooth curves.

The static energy is fitted by a third-order Birch–Murnaghan curve, which gives the calculated pressures within 0.07 GPa, and the phonons' free energy by a parabola, which misses it at 300 K by at most 0.016 meV per atom. Their sum F is least at the equilibrium volume. There B = V·∂²F/∂V², α = (∂s/∂V)/B with s the entropy, and Cp = Cv + T·V·B·α².

| T (K) | Volume (Å³/atom) | B (GPa) | α volume (10⁻⁶/K) | The same to first order | Cp (J/(K mol of atoms)) |
| --- | --- | --- | --- | --- | --- |
| 0 | 13.2484 | 67.9 | 0.0 | 0.0 | 0.000 |
| 50 | 13.2526 | 67.4 | 12.0 | 10.5 | 4.313 |
| 75 | 13.2569 | 67.0 | 14.7 | 13.4 | 6.177 |
| 100 | 13.2622 | 66.7 | 16.5 | 15.4 | 7.864 |
| 125 | 13.2678 | 66.4 | 18.0 | 17.0 | 9.472 |
| 150 | 13.2741 | 66.0 | 19.4 | 18.4 | 11.013 |
| 200 | 13.2877 | 65.4 | 21.7 | 20.8 | 13.815 |
| 250 | 13.3028 | 64.7 | 23.6 | 22.8 | 16.132 |
| 300 | 13.3190 | 64.1 | 25.0 | 24.2 | 17.950 |
| 350 | 13.3361 | 63.5 | 26.1 | 25.4 | 19.348 |
| 400 | 13.3536 | 62.9 | 26.9 | 26.2 | 20.420 |
| 450 | 13.3719 | 62.3 | 27.5 | 26.8 | 21.249 |
| 500 | 13.3904 | 61.7 | 28.0 | 27.4 | 21.898 |
| 600 | 13.4284 | 60.6 | 28.6 | 28.1 | 22.827 |

By 700 K the least free energy has left the volumes in the fit, and no value is given.

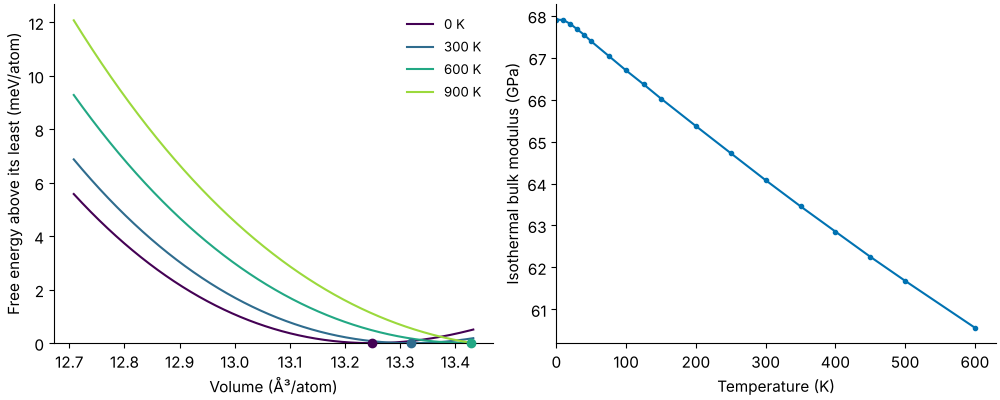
The fitted quasi-harmonic free energy of S50 against volume, each curve measured from its own lowest value, with a dot on each minimum that lies inside the range (left). The bulk modulus is the curvature at the minimum (right).

#### Error bars

The first-order calculation was repeated with a supercell of 1320 atoms, a mesh of 6×6×4 and strains of ±1.0%. Its lowest mode is 0.29i THz. At 300 K the two runs give the following.

| Run | α along a (10⁻⁶/K) | along b | along c | α volume | γ = αBV/Cv | Static B (GPa) | Cp (J/(K mol of atoms)) | Entropy (J/(K mol of atoms)) |
| --- | --- | --- | --- | --- | --- | --- | --- | --- |
| Main | 8.49 | 4.19 | 16.45 | 24.23 | 0.75 | 69.42 | 17.93 | 20.64 |
| Repeated | 8.45 | 4.27 | 16.01 | 24.43 | 0.76 | 69.48 | 17.93 | 20.64 |

The fit over volume was repeated without an outer volume.

| Fit | B (GPa) | α volume (10⁻⁶/K) |
| --- | --- | --- |
| All volumes | 64.08 | 25.01 |
| Without the smallest | 61.00 | 27.24 |

| Value | Source | Arithmetic | Change |
| --- | --- | --- | --- |
| Volume expansion, first order (10⁻⁶/K) | supercell, mesh and strain | 24.43 − 24.23 | 0.20 |
| Volume expansion, first order (10⁻⁶/K) | the two theories | 25.01 − 24.23 | 0.78 |
| Volume expansion, quasi-harmonic over volume (10⁻⁶/K) | the two theories | 24.23 − 25.01 | −0.78 |
| Volume expansion, quasi-harmonic over volume (10⁻⁶/K) | the fit's range | 27.24 − 25.01 | 2.23 |
| Grüneisen parameter, αBV/Cv | supercell, mesh and strain | 0.76 − 0.75 | 0.01 |
| Grüneisen parameter, αBV/Cv | the two theories | 0.78 × 0.0309, which is BV/Cv in 10⁶ K | 0.02 |
| Cp (J/(K mol of atoms)) | supercell, mesh and strain | 17.93 − 17.93 | 0.00 |
| Cp (J/(K mol of atoms)) | the expansion's bar | 2 × 0.81/24.23 × 0.12, which is Cp − Cv | 0.01 |
| Vibrational entropy (J/(K mol of atoms)) | supercell, mesh and strain | 20.64 − 20.64 | 0.00 |
| Static bulk modulus (GPa) | supercell, mesh and strain | 69.48 − 69.42 | 0.06 |
| Bulk modulus, quasi-harmonic over volume (GPa) | the fit's range | 61.00 − 64.08 | −3.08 |

A value's bar is the root of the sum of the squares of its changes, and at least one in the last place that is printed.

### The polymorph's values

| At 300 K | Value | Error bar | The bar covers |
| --- | --- | --- | --- |
| Volume expansion, first order (10⁻⁶/K) | 24.2 | ±0.8 | supercell, mesh and strain; the two theories |
| Volume expansion, quasi-harmonic over volume (10⁻⁶/K) | 25.0 | ±2.4 | the two theories; the fit's range |
| Grüneisen parameter, αBV/Cv | 0.75 | ±0.02 | supercell, mesh and strain; the two theories |
| Cp (J/(K mol of atoms)) | 17.93 | ±0.01 | supercell, mesh and strain; the expansion's bar |
| Vibrational entropy (J/(K mol of atoms)) | 20.64 | ±0.01 | supercell, mesh and strain |
| Static bulk modulus (GPa) | 69.4 | ±0.1 | supercell, mesh and strain |
| Bulk modulus, quasi-harmonic over volume (GPa) | 64.1 | ±3.1 | the fit's range |
| Cp (J/(g K)) | 0.306 | ±0.001 | supercell, mesh and strain; the expansion's bar |
| Debye temperature of the hot limit, from the mean square frequency (K) | 879 | not calculated | nothing |

The linear expansion of S50 at 300 K, to first order and in 10⁻⁶/K, is:

| Run | Along a | Along b | Along c | Least principal value | Middle | Greatest |
| --- | --- | --- | --- | --- | --- | --- |
| Main | 8.5 | 4.2 | 16.4 | 2.2 | 4.2 | 17.8 |
| Repeated with other settings | 8.4 | 4.3 | 16.0 | 3.1 | 4.3 | 17.1 |

As a test, six supercells were drawn from the harmonic phonons' own distribution of displacements, with zero-point motion. This is the rms force that the harmonic constants miss in them, as a share of the whole, at the first of 100, 300 and 600 K where it passes 40%. The test's supercell is smaller than the phonons', and has harmonic constants of its own. A large share need not shift an element's mean frequency much.

| T (K) | All atoms of S50 | O | As | Ag | Au | Tl |
| --- | --- | --- | --- | --- | --- | --- |
| 600 | 26% | 25% | 25% | 59% | 26% | 43% |

No bar covers anharmonicity beyond the quasi-harmonic level or the functional's error. With the force constants interpolated between the supercell's own wave vectors, S50 has imaginary modes down to 0.27i THz, which are left out of any sum that meets them. At q = (−1/4, −1/12, 0) in the conventional cell's reciprocal axes, interpolation gives 0.27i THz, and a supercell that holds that wave vector gives 0.33 THz. So that mode is an artefact of the interpolation. For Ag in S50 59% of the rms force isn't harmonic at 600 K, so that element's motion is rough from there. No separate long-range electric term is added to the phonons, so the splitting of longitudinal from transverse optical modes is missing at Γ and rough near it. Values above room temperature assume that the phase survives.

## Local structure and the atoms' vibrations of polymorph S50

The phonons here are calculated in the learned interatomic potential that was used for the structure search.

Total scattering and X-ray absorption fine structure see distances between atoms, blurred by vibration. Neighbours tend to move together, so the blur is less than their separate motions would give. For two atoms joined by the unit vector d, the mean square relative displacement is σ² = d·U₁·d + d·U₂·d − 2⟨(d·u₁)(d·u₂)⟩, where U is an atom's own mean square displacement and the last term is summed over all the phonons with their phases.

### Polymorph S50

The phonons are the learned potential's, from a supercell of 3240 atoms and a mesh of 8×8×4 wave vectors. Distances are those of its static structure, with no thermal expansion.

#### Near contacts

Each row is a set of contacts that symmetry makes equal, in the first shell of its two elements. Two elements are listed if their shortest distance is within 1.25 times the larger of their nearest-neighbour distances. A shell ends at the widest gap in their distances that begins within 1.35 times the shortest. σ² is in Å². The last column is the share of the two atoms' separate motion at 300 K that their moving together removes.

| Pair | Length (Å) | In the primitive cell | σ² at 20 K | σ² at 100 K | σ² at 200 K | σ² at 300 K | σ² at 450 K | σ² at 600 K | Correlation |
| --- | --- | --- | --- | --- | --- | --- | --- | --- | --- |
| As–O | 1.795 | 2 | 0.0020 | 0.0020 | 0.0021 | 0.0023 | 0.0028 | 0.0034 | 77% |
| As–O | 1.797 | 2 | 0.0020 | 0.0020 | 0.0022 | 0.0024 | 0.0029 | 0.0035 | 76% |
| As–O | 1.798 | 2 | 0.0020 | 0.0020 | 0.0021 | 0.0024 | 0.0029 | 0.0034 | 76% |
| As–O | 1.800 | 2 | 0.0020 | 0.0020 | 0.0021 | 0.0024 | 0.0029 | 0.0034 | 76% |
| As–O | 1.802 | 2 | 0.0020 | 0.0020 | 0.0021 | 0.0024 | 0.0029 | 0.0035 | 75% |
| As–O | 1.804 | 2 | 0.0020 | 0.0021 | 0.0022 | 0.0024 | 0.0029 | 0.0035 | 75% |
| As–O | 1.804 | 2 | 0.0020 | 0.0020 | 0.0022 | 0.0024 | 0.0029 | 0.0035 | 77% |
| As–O | 1.807 | 2 | 0.0021 | 0.0021 | 0.0022 | 0.0024 | 0.0029 | 0.0036 | 74% |
| As–O | 1.808 | 2 | 0.0021 | 0.0021 | 0.0022 | 0.0024 | 0.0030 | 0.0036 | 74% |
| As–O | 1.809 | 2 | 0.0020 | 0.0021 | 0.0022 | 0.0024 | 0.0030 | 0.0036 | 76% |
| As–O | 1.810 | 2 | 0.0021 | 0.0021 | 0.0022 | 0.0025 | 0.0030 | 0.0037 | 74% |
| As–O | 1.815 | 2 | 0.0021 | 0.0021 | 0.0023 | 0.0025 | 0.0031 | 0.0037 | 74% |
| As–O | 1.815 | 2 | 0.0021 | 0.0021 | 0.0023 | 0.0025 | 0.0031 | 0.0037 | 74% |
| As–O | 1.818 | 2 | 0.0021 | 0.0021 | 0.0023 | 0.0025 | 0.0031 | 0.0038 | 74% |
| As–O | 1.818 | 2 | 0.0021 | 0.0022 | 0.0023 | 0.0026 | 0.0032 | 0.0039 | 74% |
| As–O | 1.819 | 2 | 0.0021 | 0.0021 | 0.0023 | 0.0025 | 0.0031 | 0.0037 | 73% |
| As–O | 1.821 | 2 | 0.0021 | 0.0022 | 0.0023 | 0.0026 | 0.0032 | 0.0039 | 72% |
| As–O | 1.821 | 2 | 0.0021 | 0.0022 | 0.0023 | 0.0026 | 0.0032 | 0.0039 | 74% |
| As–O | 1.821 | 2 | 0.0022 | 0.0022 | 0.0023 | 0.0026 | 0.0032 | 0.0039 | 75% |
| As–O | 1.823 | 2 | 0.0022 | 0.0022 | 0.0023 | 0.0026 | 0.0032 | 0.0040 | 74% |
| As–O | 1.824 | 2 | 0.0021 | 0.0022 | 0.0023 | 0.0026 | 0.0032 | 0.0039 | 73% |
| As–O | 1.828 | 2 | 0.0022 | 0.0022 | 0.0023 | 0.0026 | 0.0032 | 0.0039 | 74% |
| As–O | 1.828 | 2 | 0.0022 | 0.0022 | 0.0023 | 0.0026 | 0.0032 | 0.0040 | 72% |
| As–O | 1.829 | 2 | 0.0022 | 0.0022 | 0.0024 | 0.0027 | 0.0033 | 0.0040 | 73% |
| As–O | 1.830 | 2 | 0.0022 | 0.0022 | 0.0024 | 0.0027 | 0.0033 | 0.0041 | 73% |
| As–O | 1.833 | 2 | 0.0021 | 0.0022 | 0.0023 | 0.0026 | 0.0033 | 0.0040 | 70% |
| As–O | 1.836 | 2 | 0.0022 | 0.0022 | 0.0024 | 0.0027 | 0.0034 | 0.0041 | 73% |
| As–O | 1.841 | 2 | 0.0023 | 0.0023 | 0.0025 | 0.0028 | 0.0035 | 0.0043 | 71% |
| As–O | 1.841 | 2 | 0.0023 | 0.0023 | 0.0025 | 0.0028 | 0.0035 | 0.0043 | 71% |
| As–O | 1.848 | 2 | 0.0022 | 0.0022 | 0.0024 | 0.0028 | 0.0035 | 0.0043 | 71% |
| As–O | 1.849 | 2 | 0.0022 | 0.0022 | 0.0024 | 0.0028 | 0.0035 | 0.0043 | 71% |
| As–O | 1.851 | 2 | 0.0022 | 0.0023 | 0.0025 | 0.0028 | 0.0035 | 0.0043 | 69% |
| As–O | 1.853 | 2 | 0.0022 | 0.0023 | 0.0025 | 0.0029 | 0.0036 | 0.0044 | 70% |
| As–O | 1.855 | 2 | 0.0022 | 0.0023 | 0.0025 | 0.0029 | 0.0036 | 0.0044 | 71% |
| As–O | 1.855 | 2 | 0.0022 | 0.0023 | 0.0025 | 0.0029 | 0.0036 | 0.0045 | 70% |
| As–O | 1.881 | 2 | 0.0024 | 0.0024 | 0.0027 | 0.0032 | 0.0040 | 0.0050 | 68% |
| Ag–O | 2.326 | 1 | 0.0032 | 0.0041 | 0.0060 | 0.0082 | 0.0116 | 0.0151 | 53% |
| Ag–O | 2.330 | 1 | 0.0032 | 0.0042 | 0.0062 | 0.0085 | 0.0121 | 0.0158 | 50% |
| Ag–O | 2.338 | 2 | 0.0034 | 0.0046 | 0.0070 | 0.0096 | 0.0137 | 0.0179 | 47% |
| Ag–O | 2.342 | 2 | 0.0034 | 0.0046 | 0.0070 | 0.0096 | 0.0137 | 0.0179 | 46% |
| Ag–O | 2.478 | 2 | 0.0040 | 0.0063 | 0.0104 | 0.0148 | 0.0215 | 0.0283 | 28% |
| Ag–O | 2.505 | 2 | 0.0042 | 0.0070 | 0.0118 | 0.0168 | 0.0246 | 0.0324 | 25% |
| Ag–O | 2.569 | 1 | 0.0051 | 0.0070 | 0.0111 | 0.0156 | 0.0226 | 0.0298 | 26% |
| Ag–O | 2.624 | 1 | 0.0055 | 0.0082 | 0.0134 | 0.0190 | 0.0278 | 0.0367 | 18% |
| Ag–O | 2.711 | 1 | 0.0056 | 0.0119 | 0.0214 | 0.0312 | 0.0461 | 0.0611 | 11% |
| Ag–O | 2.733 | 1 | 0.0059 | 0.0134 | 0.0243 | 0.0356 | 0.0527 | 0.0700 | 10% |
| Ag–O | 2.773 | 2 | 0.0050 | 0.0099 | 0.0174 | 0.0252 | 0.0372 | 0.0492 | 13% |
| Ag–O | 2.785 | 2 | 0.0049 | 0.0094 | 0.0165 | 0.0239 | 0.0352 | 0.0466 | 15% |
| Au–O | 2.000 | 1 | 0.0018 | 0.0018 | 0.0020 | 0.0023 | 0.0028 | 0.0035 | 80% |
| Au–O | 2.010 | 2 | 0.0018 | 0.0019 | 0.0021 | 0.0024 | 0.0030 | 0.0036 | 80% |
| Au–O | 2.011 | 2 | 0.0018 | 0.0019 | 0.0021 | 0.0024 | 0.0030 | 0.0037 | 80% |
| Au–O | 2.011 | 1 | 0.0018 | 0.0018 | 0.0021 | 0.0024 | 0.0029 | 0.0036 | 79% |
| Au–O | 2.015 | 1 | 0.0018 | 0.0019 | 0.0021 | 0.0024 | 0.0031 | 0.0038 | 79% |
| Au–O | 2.028 | 1 | 0.0019 | 0.0019 | 0.0022 | 0.0025 | 0.0032 | 0.0040 | 78% |
| Tl–O | 2.366 | 1 | 0.0027 | 0.0035 | 0.0050 | 0.0066 | 0.0093 | 0.0121 | 53% |
| Tl–O | 2.371 | 2 | 0.0027 | 0.0036 | 0.0052 | 0.0070 | 0.0099 | 0.0129 | 55% |
| Tl–O | 2.380 | 1 | 0.0027 | 0.0035 | 0.0050 | 0.0067 | 0.0095 | 0.0123 | 52% |
| Tl–O | 2.396 | 2 | 0.0028 | 0.0038 | 0.0056 | 0.0076 | 0.0108 | 0.0141 | 52% |
| Tl–O | 2.438 | 2 | 0.0031 | 0.0048 | 0.0075 | 0.0104 | 0.0150 | 0.0197 | 44% |
| Tl–O | 2.475 | 2 | 0.0033 | 0.0053 | 0.0085 | 0.0119 | 0.0172 | 0.0226 | 39% |
| Tl–O | 2.597 | 1 | 0.0037 | 0.0063 | 0.0104 | 0.0147 | 0.0215 | 0.0283 | 28% |
| Tl–O | 2.692 | 1 | 0.0042 | 0.0084 | 0.0147 | 0.0213 | 0.0312 | 0.0413 | 18% |
| Tl–Ag | 2.896 | 1 | 0.0024 | 0.0043 | 0.0078 | 0.0115 | 0.0171 | 0.0227 | 40% |
| Tl–Ag | 2.901 | 1 | 0.0024 | 0.0043 | 0.0078 | 0.0114 | 0.0170 | 0.0226 | 41% |
| Tl–Ag | 2.962 | 1 | 0.0029 | 0.0058 | 0.0109 | 0.0161 | 0.0240 | 0.0319 | 38% |
| Tl–Ag | 2.995 | 1 | 0.0032 | 0.0073 | 0.0138 | 0.0204 | 0.0304 | 0.0405 | 35% |

Where a shell is narrow, a measurement sees its thermal σ² and the static variance of its lengths added together. By kind, and split at any gap of over 0.2 Å, these are:

| Pair | Contacts in the primitive cell | Mean length (Å) | Static variance (Å²) | Thermal σ² at 20 K (Å²) | At 300 K | Range of lengths (Å) | Range of σ² at 300 K |
| --- | --- | --- | --- | --- | --- | --- | --- |
| As–O | 72 | 1.825 | 0.0004 | 0.0021 | 0.0026 | 1.795 to 1.881 | 0.0023 to 0.0032 |
| Ag–O | 18 | 2.541 | 0.0313 | 0.0044 | 0.0177 | 2.326 to 2.785 | 0.0082 to 0.0356 |
| Au–O | 8 | 2.012 | 0.0001 | 0.0018 | 0.0024 | 2.000 to 2.028 | 0.0023 to 0.0025 |
| Tl–O | 12 | 2.450 | 0.0093 | 0.0031 | 0.0103 | 2.366 to 2.692 | 0.0066 to 0.0213 |
| Tl–Ag | 4 | 2.939 | 0.0017 | 0.0027 | 0.0149 | 2.896 to 2.995 | 0.0114 to 0.0204 |

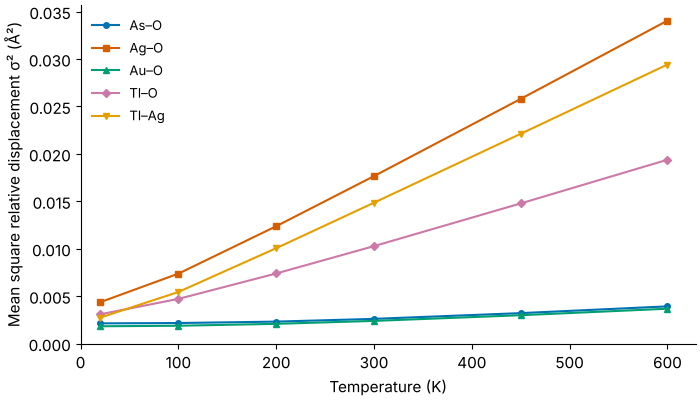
The mean σ² of each kind of near contact in S50. A stiff bond has a small value that rises slowly.

#### Pair distribution

Every pair within 13.5 Å adds a Gaussian of variance σ² at its distance. With ρᵢⱼ(r) the pairs of two elements per Å and per atom, each counted from both of its atoms, ρ the atoms per Å³ and w an element's weight, G(r) = Σ wᵢ·wⱼ·ρᵢⱼ(r)/(⟨w⟩²·r) − 4πr·ρ. Here ρ = 1/13.169. For X-rays w is taken as the atomic number, and for neutrons it is the natural element's scattering length in pymatgen's table. At 300 K, in 1/Å²:

| r (Å) | X-rays | neutrons |
| --- | --- | --- |
| 1.20 | −1.15 | −1.15 |
| 1.30 | −1.24 | −1.24 |
| 1.40 | −1.34 | −1.34 |
| 1.50 | −1.43 | −1.43 |
| 1.60 | −1.53 | −1.53 |
| 1.70 | −1.33 | −0.94 |
| 1.80 | 2.02 | 6.97 |
| 1.90 | −0.29 | 1.62 |
| 2.00 | −0.83 | −0.66 |
| 2.10 | −1.78 | −1.75 |
| 2.20 | −1.94 | −1.81 |
| 2.30 | −1.48 | −0.33 |
| 2.40 | −1.30 | −0.09 |
| 2.50 | −1.63 | −0.26 |
| 2.60 | −1.58 | 2.29 |
| 2.70 | −0.66 | 2.39 |
| 2.80 | 0.69 | 0.64 |
| 2.90 | 0.67 | −1.37 |
| 3.00 | 0.76 | −1.68 |
| 3.10 | −0.03 | −1.14 |
| 3.20 | −0.34 | −0.56 |
| 3.30 | 0.74 | −0.06 |
| 3.40 | 3.34 | 1.58 |
| 3.50 | 1.99 | 2.32 |
| 3.60 | 0.30 | 1.21 |
| 3.70 | 0.59 | −0.42 |
| 3.80 | 0.32 | −1.54 |
| 3.90 | −0.39 | −1.84 |
| 4.00 | −1.32 | −1.95 |
| 4.10 | −1.47 | −1.30 |
| 4.20 | −0.10 | 0.95 |
| 4.30 | 0.10 | 0.10 |
| 4.40 | 0.62 | −0.76 |
| 4.50 | 1.44 | 0.16 |
| 4.60 | 1.15 | 1.37 |
| 4.70 | 0.63 | 2.33 |
| 4.80 | 1.21 | 3.60 |
| 4.90 | 0.25 | 1.36 |
| 5.00 | −0.58 | −1.23 |
| 5.10 | −0.33 | −1.19 |
| 5.20 | −0.38 | −0.91 |
| 5.30 | −0.20 | −1.19 |
| 5.40 | −0.52 | −2.01 |
| 5.50 | −1.11 | −2.22 |
| 5.60 | −0.85 | −1.06 |
| 5.70 | −0.31 | 0.44 |
| 5.80 | 0.24 | 1.01 |
| 5.90 | 0.84 | 1.40 |
| 6.00 | 0.84 | 0.88 |
| 6.10 | 0.11 | −0.37 |
| 6.20 | −0.31 | −0.11 |
| 6.30 | −0.15 | 0.66 |
| 6.40 | −0.05 | 0.45 |
| 6.50 | −0.77 | −1.26 |
| 6.60 | −1.42 | −2.18 |
| 6.70 | −1.66 | −1.77 |
| 6.80 | −1.42 | −1.49 |
| 6.90 | −0.75 | −0.90 |
| 7.00 | −0.36 | 0.91 |
| 7.10 | −0.22 | 2.16 |
| 7.20 | −0.06 | 1.54 |
| 7.30 | 0.62 | 1.62 |
| 7.40 | 1.40 | 1.33 |
| 7.50 | 1.30 | 0.26 |
| 7.60 | 1.90 | 0.45 |
| 7.70 | 1.78 | 0.49 |
| 7.80 | 1.00 | −0.46 |
| 7.90 | 0.07 | −1.41 |
| 8.00 | −0.83 | −1.37 |

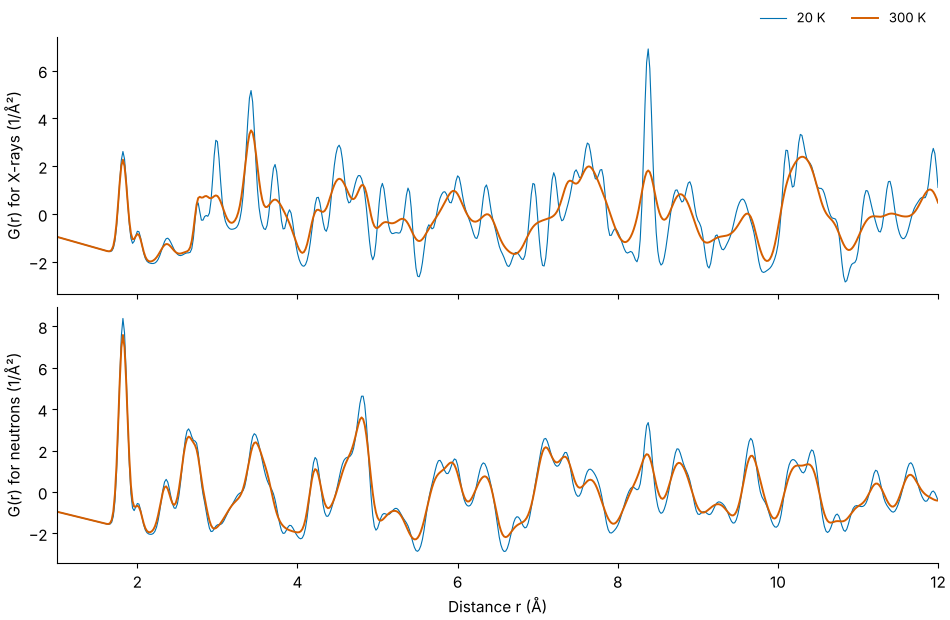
The reduced pair distribution function of S50 at 20 and 300 K, weighted for X-rays and for neutrons. The peaks' widths come from harmonic vibration alone, with no instrument's blur.

#### Kinetic energies and isotopes

An atom's kinetic energy K is half of its share of every mode's energy, and its mean force constant is its mass times its mean square angular frequency. K exceeds the classical 3kT/2 by an amount that, when hot, goes as the force constant over the mass, so among one element's sites the stiffest draws the heavy isotopes most. Modes too soft to count elsewhere are given their classical energy here. For a nominal isotope one unit heavier than the element's mean mass m, whether or not it has one, ln β = (K/kT − 3/2)/(m + 1), to first order in the mass. For the first site below at 300 K that is (59.014/25.852 − 1.5)/(16.00 + 1) = 46.05×10⁻³. Between two phases at equilibrium the difference of their 1000 ln β is the vibrational part of the fractionation, per thousand. In the heaviest elements the nucleus's size matters more.

| Element | Atoms | Nearest neighbour (Å) | K at 20 K (meV) | K at 300 K | K at 600 K | Force constant (N/m) | 1000 ln β at 300 K | At 600 K |
| --- | --- | --- | --- | --- | --- | --- | --- | --- |
| O | 2 | 1.807 | 48.722 | 59.014 | 88.754 | 296 | 46.05 | 12.74 |
| O | 1 | 1.821 | 48.141 | 58.437 | 88.398 | 286 | 44.73 | 12.34 |
| O | 2 | 1.802 | 48.888 | 59.178 | 88.857 | 298 | 46.42 | 12.86 |
| O | 2 | 1.851 | 51.931 | 61.116 | 90.002 | 330 | 50.83 | 14.16 |
| O | 2 | 1.810 | 48.184 | 58.550 | 88.470 | 288 | 44.99 | 12.42 |
| O | 1 | 1.849 | 51.527 | 61.067 | 90.015 | 330 | 50.72 | 14.18 |
| O | 2 | 1.818 | 48.792 | 59.137 | 88.848 | 298 | 46.33 | 12.85 |
| O | 1 | 1.830 | 48.936 | 59.094 | 88.800 | 297 | 46.23 | 12.79 |
| O | 2 | 1.797 | 48.854 | 59.250 | 88.916 | 300 | 46.59 | 12.93 |
| O | 1 | 1.853 | 51.950 | 61.438 | 90.264 | 338 | 51.56 | 14.46 |
| O | 1 | 1.804 | 50.058 | 60.077 | 89.402 | 313 | 48.47 | 13.48 |
| O | 1 | 1.823 | 47.752 | 58.199 | 88.247 | 281 | 44.19 | 12.16 |
| O | 2 | 1.798 | 48.845 | 59.165 | 88.854 | 298 | 46.39 | 12.85 |
| O | 1 | 1.848 | 51.781 | 61.241 | 90.124 | 333 | 51.11 | 14.30 |
| O | 2 | 1.808 | 48.972 | 59.226 | 88.889 | 299 | 46.53 | 12.89 |
| O | 2 | 1.821 | 47.842 | 58.371 | 88.373 | 285 | 44.58 | 12.31 |
| O | 2 | 1.795 | 49.213 | 59.487 | 89.054 | 304 | 47.12 | 13.08 |
| O | 1 | 1.809 | 50.226 | 60.108 | 89.414 | 314 | 48.54 | 13.49 |
| O | 2 | 1.833 | 51.833 | 61.079 | 89.989 | 329 | 50.75 | 14.15 |
| O | 1 | 1.855 | 51.691 | 61.242 | 90.143 | 334 | 51.12 | 14.32 |
| O | 2 | 1.815 | 48.845 | 59.035 | 88.757 | 296 | 46.09 | 12.74 |
| O | 1 | 1.824 | 49.206 | 59.314 | 88.945 | 301 | 46.73 | 12.96 |
| O | 1 | 1.818 | 47.874 | 58.377 | 88.361 | 285 | 44.60 | 12.29 |
| O | 1 | 1.821 | 47.854 | 58.319 | 88.324 | 284 | 44.47 | 12.25 |
| As | 2 | 1.807 | 30.440 | 48.229 | 82.624 | 618 | 4.82 | 1.29 |
| As | 2 | 1.797 | 30.439 | 48.290 | 82.661 | 623 | 4.85 | 1.30 |
| As | 2 | 1.804 | 30.534 | 48.348 | 82.693 | 627 | 4.88 | 1.31 |
| As | 2 | 1.795 | 30.544 | 48.357 | 82.698 | 628 | 4.88 | 1.31 |
| As | 2 | 1.798 | 30.623 | 48.308 | 82.669 | 624 | 4.86 | 1.30 |
| As | 2 | 1.800 | 30.229 | 48.215 | 82.620 | 618 | 4.81 | 1.29 |
| Ag | 1 | 2.326 | 8.500 | 39.514 | 77.929 | 64 | 0.26 | 0.07 |
| Ag | 1 | 2.505 | 5.977 | 39.109 | 77.723 | 29 | 0.12 | 0.03 |
| Ag | 1 | 2.478 | 6.182 | 39.142 | 77.740 | 32 | 0.13 | 0.03 |
| Ag | 1 | 2.330 | 8.431 | 39.496 | 77.920 | 63 | 0.26 | 0.06 |
| Au | 2 | 2.010 | 10.310 | 40.150 | 78.271 | 227 | 0.27 | 0.07 |
| Au | 1 | 2.015 | 9.980 | 40.045 | 78.214 | 209 | 0.25 | 0.06 |
| Au | 1 | 2.000 | 10.202 | 40.130 | 78.262 | 224 | 0.26 | 0.07 |
| Tl | 1 | 2.371 | 6.271 | 39.193 | 77.767 | 69 | 0.08 | 0.02 |
| Tl | 1 | 2.366 | 6.463 | 39.217 | 77.778 | 72 | 0.08 | 0.02 |
| Tl | 1 | 2.380 | 6.607 | 39.236 | 77.788 | 76 | 0.09 | 0.02 |
| Tl | 1 | 2.396 | 6.385 | 39.197 | 77.768 | 69 | 0.08 | 0.02 |

### Limits

As a test, six supercells were drawn from the harmonic phonons' own distribution of displacements, with zero-point motion. This is the rms force that the harmonic constants miss in them, as a share of the whole, at the first of 100, 300 and 600 K where it passes 40%. The test's supercell is smaller than the phonons', and has harmonic constants of its own. A large share need not shift an element's mean frequency much.

| T (K) | All atoms of S50 | O | As | Ag | Au | Tl |
| --- | --- | --- | --- | --- | --- | --- |
| 600 | 26% | 25% | 25% | 59% | 26% | 43% |

The motion is harmonic, so the peaks are symmetric. These values have no error bar of their own. With the force constants interpolated between the supercell's own wave vectors, S50 has imaginary modes down to 0.27i THz, which are left out of any sum that meets them. At q = (−1/4, −1/12, 0) in the conventional cell's reciprocal axes, interpolation gives 0.27i THz, and a supercell that holds that wave vector gives 0.33 THz. So that mode is an artefact of the interpolation. For Ag in S50 59% of the rms force isn't harmonic at 600 K, so that element's motion is rough from there. No separate long-range electric term is added to the phonons, so the splitting of longitudinal from transverse optical modes is missing at Γ and rough near it.

## Optical properties of TlAgAs3AuO9 in polymorph S50

It is one ordered structure, in space group Cm.

#### Set-up

The cell has 60 atoms, and these vectors in Å, which fix the axes x, y and z and all fractional coordinates: a₁ = (7.3032, -4.2108, 0.0121); a₂ = (7.3032, 4.2108, 0.0121); a₃ = (1.9774, 4.2108, 12.9960). The ground state is that of r²SCAN+rVV10 in VASP, at 600 eV on a 3×3×2 mesh, with 608 valence electrons.

```
       N       E                     dE             d eps       ncg     rms          rms(c)
DAV:   1    -0.926589654237E+03   -0.92659E+03   -0.13942E+01 10664   0.186E+01    0.703E+00
DAV:   2    -0.926603786029E+03   -0.14132E-01   -0.14792E+00 12088   0.763E+00    0.525E+00
DAV:   3    -0.926605918476E+03   -0.21324E-02   -0.34809E-01 12432   0.415E+00    0.133E+00
DAV:   4    -0.926592605161E+03    0.13313E-01   -0.96125E-02 10552   0.258E+00    0.293E-01
DAV:   5    -0.926596470803E+03   -0.38656E-02   -0.43921E-02 12176   0.923E-01    0.122E-01
DAV:   6    -0.926596604160E+03   -0.13336E-03   -0.34833E-03 10232   0.717E-01    0.641E-02
DAV:   7    -0.926597003810E+03   -0.39965E-03   -0.40004E-03 11440   0.232E-01    0.344E-02
DAV:   8    -0.926597032215E+03   -0.28405E-04   -0.36048E-04  8424   0.972E-02    0.193E-02
DAV:   9    -0.926597024480E+03    0.77351E-05   -0.48830E-05  5696   0.960E-02
   1 F= -.92659702E+03 E0= -.92659702E+03  d E =-.564078E-40
```

Its density was then held while many empty bands were found on other meshes. ε₂ is the sum of the squared dipoles of all the vertical transitions at each energy, broadened by Gaussians of 0.1 eV, since tetrahedra need too much memory in so large a cell. This treats electrons and holes as independent, so it has no excitons, no local fields and no transitions that need a phonon. These are the optical run's main settings.

```
ENCUT = 600
NBANDS = 532
ISMEAR = 0
SIGMA = 0.1
METAGGA = R2SCAN
LUSE_VDW = True
BPARAM = 11.95
CPARAM = 0.0093
ICHARG = 11
LOPTICS = True
OMEGAMAX = 120
NEDOS = 12001
CSHIFT = 1e-06
```

#### Convergence

Both meshes are moved off Γ by half a step, along each axis that has more than one point. A point that lies right on a light band's edge gives that edge too much weight. Here the edge isn't at Γ, so the mesh whose least direct gap is nearer the true one may overshoot, and the other fall short.

On the 1×2×1 mesh VASP's real part begins with the static tensor:

```
  frequency dependent      REAL DIELECTRIC FUNCTION (independent particle, no local field effects) density-density
     E(ev)        X           Y           Z
    0.000000    5.798539    4.514089    4.624234
```

On the 2×3×2 mesh VASP's real part begins with the static tensor:

```
  frequency dependent      REAL DIELECTRIC FUNCTION (independent particle, no local field effects) density-density
     E(ev)        X           Y           Z
    0.000000    5.380852    4.437048    4.656506
```

| Mesh | Distinct points | Bands | Complete to (eV) | Least direct gap (eV) | ε₁(0) along x | Along y | Along z | Mean |
| --- | --- | --- | --- | --- | --- | --- | --- | --- |
| 1×2×1 | 1 | 536 | 24.38 | 1.692 | 5.797 | 4.514 | 4.624 | 4.978 |
| 2×3×2 | 6 | 544 | 24.72 | 1.712 | 5.379 | 4.437 | 4.656 | 4.824 |

A run is complete up to its top band's lowest level, measured from the valence top. VASP rounds the number of bands up to suit its processors, so two meshes can have unlike numbers. The finer mesh is the one used from here on. As a check, the static limit was also summed directly from the dipoles at the mesh's points, as ε = 1 + (8π e²/V) Σ w r²/ΔE, where r² is the squared dipole as a mean over x, y and z, with e² = 14.400 eV Å, V = 799.11 Å³ and w each point's weight with its spins. That gives 4.824, against 4.825 from VASP. Up to 22 eV, where both runs are complete, this sum is 4.851 on the coarser mesh and 4.688 on the finer. The table shows how this sum and the oscillator strengths build up with the transitions' energy.

| Up to (eV) | ε₁(0) so far | Electrons' worth of strength |
| --- | --- | --- |
| 2 | 1.007 | 0.01 |
| 3 | 1.320 | 1.16 |
| 4 | 1.610 | 3.33 |
| 5 | 2.090 | 8.93 |
| 6 | 2.539 | 16.82 |
| 7 | 2.921 | 26.16 |
| 8 | 3.170 | 34.17 |
| 9 | 3.347 | 41.58 |
| 10 | 3.543 | 51.87 |
| 12 | 3.960 | 81.30 |
| 14 | 4.238 | 108.08 |
| 16 | 4.395 | 128.42 |
| 18 | 4.520 | 149.28 |
| 20 | 4.615 | 168.90 |
| 22 | 4.688 | 187.72 |
| 24 | 4.740 | 203.52 |
| 26 | 4.774 | 215.56 |
| 28 | 4.792 | 223.15 |
| 30 | 4.801 | 227.38 |
| all | 4.824 | 250.59 |

A complete set of bands would give about the cell's 608 electrons, so 357 are missing, all in transitions above 24.72 eV. One electron's strength at the energy ΔE adds (4π e² ħ²/mV)/ΔE² = 1.73 eV²/ΔE² to the static permittivity. So the permittivity here is too low, by at most 357 × 1.73/24.72² = 1.01, and by less as far as those transitions lie higher.

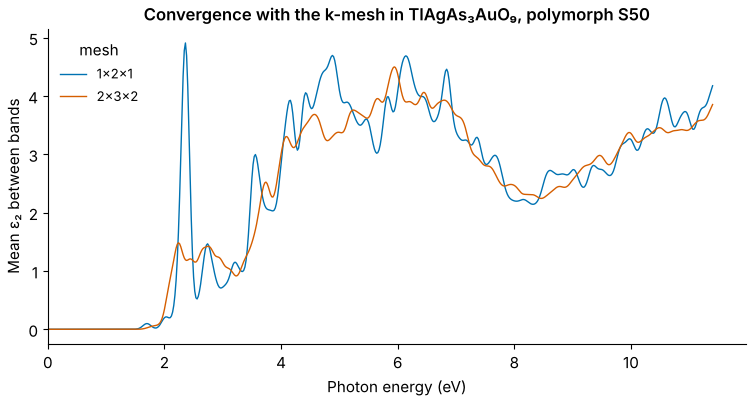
The mean ε₂ of transitions between bands on each k-mesh, as calculated, with no shift and no further smoothing.

#### The gap

The band edges were sought on the finer mesh and in a further run at the held density, at Γ and at the band edges' own points. These are VASP's levels in eV round the gap, where the edges and the least direct gap lie.

```
 k-point     2 :       0.0000    0.5000    0.0000
  band No.  band energies     occupation
    303       3.0023      2.00000
    304       3.4441      2.00000
    305       5.5333      0.00000
    306       5.7255      0.00000
 k-point     3 :       0.0000    0.0000    0.5000
  band No.  band energies     occupation
    303       3.1681      2.00000
    304       3.3689      2.00000
    305       4.7776      0.00000
    306       4.9154      0.00000
```

So r²SCAN+rVV10 has the valence top at (0, 0.5, 0) and the conduction bottom at (0, 0, 0.5), and its gap is 4.7776 − 3.4441 = 1.333 eV. The least direct gap is 1.409 eV, at (0, 0, 0.5).

A semilocal functional tends to make gaps too narrow, so the levels were calculated again in the hybrid HSE06. A gap needs fewer k-points than a spectrum does. It was run at 500 eV on a 2×2×1 mesh, with the band edges' own points added at no weight where the mesh lacks them. r²SCAN was run first with the same settings and no rVV10, to give the starting orbitals and a gap to compare with.

```
 k-point     3 :       0.0000    0.5000    0.0000
  band No.  band energies     occupation
    303       3.0245      2.00000
    304       3.4686      2.00000
    305       5.5789      0.00000
    306       5.7739      0.00000
 k-point     5 :       0.0000    0.0000    0.5000
  band No.  band energies     occupation
    303       3.1894      2.00000
    304       3.3957      2.00000
    305       4.8237      0.00000
    306       4.9721      0.00000
```

Its gap is 4.8237 − 3.4686 = 1.355 eV, and its least direct gap among these few points 1.428 eV. The hybrid then took these settings and cycles.

```
ENCUT = 500
NBANDS = 320
GGA = PE
LHFCALC = True
HFSCREEN = 0.20787
PRECFOCK = Fast
```

```
       N       E                     dE             d eps       ncg     rms          rms(c)
DAV:   1    -0.388983051962E+03   -0.38898E+03   -0.17867E+01  4608   0.218E+01    0.127E+01
DAV:   2    -0.389227494851E+03   -0.24444E+00   -0.19897E+00  5264   0.685E+00    0.917E+00
DAV:   3    -0.389223936233E+03    0.35586E-02   -0.20447E-01  5616   0.199E+00    0.687E+00
DAV:   4    -0.389212282842E+03    0.11653E-01   -0.28105E-02  4736   0.855E-01    0.503E+00
DAV:   5    -0.389204029605E+03    0.82532E-02   -0.43902E-03  2688   0.388E-01    0.374E+00
DAV:   6    -0.389199358841E+03    0.46708E-02   -0.32242E-03  2432   0.279E-01    0.273E+00
DAV:   7    -0.389196815950E+03    0.25429E-02   -0.16889E-03  1936   0.261E-01    0.206E+00
DAV:   8    -0.389195443105E+03    0.13728E-02   -0.16143E-03  1936   0.242E-01    0.152E+00
DAV:   9    -0.389194736840E+03    0.70626E-03   -0.14834E-03  1936   0.254E-01    0.115E+00
DAV:  10    -0.389194392931E+03    0.34391E-03   -0.12345E-03  1840   0.219E-01
   1 F= -.38919439E+03 E0= -.38919439E+03  d E =-.237299E-11
```

These are its levels at every point that was run.

```
 k-point     1 :       0.0000    0.0000    0.0000
  band No.  band energies     occupation
    303       2.6040      2.00000
    304       2.8757      2.00000
    305       5.1449      0.00000
    306       5.8235      0.00000
 k-point     2 :       0.5000    0.0000    0.0000
  band No.  band energies     occupation
    303       2.4632      2.00000
    304       2.9685      2.00000
    305       5.9223      0.00000
    306       5.9945      0.00000
 k-point     3 :       0.0000    0.5000    0.0000
  band No.  band energies     occupation
    303       2.4573      2.00000
    304       2.9695      2.00000
    305       5.8657      0.00000
    306       6.0548      0.00000
 k-point     4 :       0.5000    0.5000    0.0000
  band No.  band energies     occupation
    303       2.6214      2.00000
    304       2.9308      2.00000
    305       5.8569      0.00000
    306       6.3356      0.00000
 k-point     5 :       0.0000    0.0000    0.5000
  band No.  band energies     occupation
    303       2.6069      2.00000
    304       2.8945      2.00000
    305       5.1132      0.00000
    306       5.2553      0.00000
```

The valence top lies at (0, 0.5, 0) and the conduction bottom at (0, 0, 0.5), so the gap is 5.1132 − 2.9695 = 2.144 eV. Among these points the least direct gap is 2.219 eV, at (0, 0, 0.5). At the same settings the hybrid thus changes the gap by +0.789 eV. Those settings, with no rVV10, a lower cutoff and fewer points, take the gap from r²SCAN+rVV10's 1.333 to 1.355 eV, which no error bar here covers. Against the gap of the spectrum's own bands, HSE06's lies 2.1437 − 1.3335 = 0.8102 eV higher. Moving all their empty levels up by that puts their least direct gap at 1.409 + 0.810 = 2.22 eV.

For an error bar both were run again on a 1×2×1 mesh. First r²SCAN, then HSE06:

```
 k-point     2 :       0.0000    0.5000    0.0000
  band No.  band energies     occupation
    303       3.0431      2.00000
    304       3.4905      2.00000
    305       5.5795      0.00000
    306       5.7709      0.00000
 k-point     3 :       0.0000    0.0000    0.5000
  band No.  band energies     occupation
    303       3.2114      2.00000
    304       3.4188      2.00000
    305       4.8288      0.00000
    306       4.9707      0.00000
```

```
 k-point     2 :       0.0000    0.5000    0.0000
  band No.  band energies     occupation
    303       2.4760      2.00000
    304       2.9870      2.00000
    305       5.8679      0.00000
    306       6.0547      0.00000
 k-point     3 :       0.0000    0.0000    0.5000
  band No.  band energies     occupation
    303       2.6064      2.00000
    304       2.8833      2.00000
    305       5.1301      0.00000
    306       5.2698      0.00000
```

Here the gaps are 4.8288 − 3.4905 = 1.338 eV and 5.1301 − 2.9870 = 2.143 eV, so the hybrid's change is +0.805 eV. HSE06's gaps on the two meshes differ by |2.1437 − 2.1431| = 0.0006 eV.

Heavy atoms' orbitals make up part of the band edges, so r²SCAN was also run with spinors and spin–orbit coupling, self-consistently on a 2×2×1 mesh with the band edges' own points added. Without the coupling it gave edges that are already printed above. These are the edges with it, where each level holds one electron.

```
 k-point     3 :       0.0000    0.5000    0.0000
  band No.  band energies     occupation
    605       3.1254      1.00000
    606       3.1254      1.00000
    607       3.5488      1.00000
    608       3.5488      1.00000
    609       5.5286      0.00000
    610       5.5286      0.00000
    611       5.7141      0.00000
    612       5.7141      0.00000
 k-point     5 :       0.0000    0.0000    0.5000
  band No.  band energies     occupation
    605       3.2855      1.00000
    606       3.2855      1.00000
    607       3.4739      1.00000
    608       3.4739      1.00000
    609       4.8013      0.00000
    610       4.8013      0.00000
    611       4.9337      0.00000
    612       4.9337      0.00000
```

The gap goes from 4.8237 − 3.4686 = 1.355 eV to 4.8013 − 3.5488 = 1.253 eV, a change of -0.103 eV. Added to HSE06's gap, that gives 2.04 eV. The spectrum below leaves the coupling out.

#### Which transitions are allowed

A transition's oscillator strength along an axis is f = ΔE |r|² / (ħ²/2m), with r the dipole between its two states, read from VASP's file WAVEDER. It is added up over degenerate levels, for one spin. ħ²/2m is 3.810 eV Å². Here and below, physical constants are CODATA's. V1 is the highest filled band and C1 the lowest empty one. Here a transition counts as allowed if f reaches 0.05 along some axis, as forbidden if it stays under 0.001, and as weak in between. These are the lowest at the points of the further run, among those from at most the 11 highest filled bands to at most the 7 lowest empty ones, with r²SCAN+rVV10's own energies.

At (0.25, -0.167, 0.25):

| ΔE (eV) | From | To | r² along x, y, z (Å²) | f along x | f along y | f along z | Kind |
| --- | --- | --- | --- | --- | --- | --- | --- |
| 1.712 | V1 (Au d 58%, O p 16% and Ag d 12%) | C1 (Tl p 33%, O p 23% and Ag s 15%) | 0.0038, 0.0116, 0.0014 | 0.0017 | 0.0052 | 0.0006 | weak |
| 2.015 | V1 (Au d 58%, O p 16% and Ag d 12%) | C2 (O p 28%, As s 17%, O s 16% and Au d 12%) | 0.0013, 0.0113, 0.0000 | 0.0007 | 0.0060 | 0.0000 | weak |
| 2.072 | V2 (Au d 39%, O p 22% and Ag d 22%) | C1 (Tl p 33%, O p 23% and Ag s 15%) | 1.0196, 0.0016, 0.0017 | 0.5545 | 0.0009 | 0.0009 | allowed |
| 2.236 | V3 (Au d 45%, Ag d 25% and O p 16%) | C1 (Tl p 33%, O p 23% and Ag s 15%) | 0.4839, 0.0023, 0.0279 | 0.2839 | 0.0014 | 0.0164 | allowed |
| 2.375 | V2 (Au d 39%, O p 22% and Ag d 22%) | C2 (O p 28%, As s 17%, O s 16% and Au d 12%) | 0.0232, 0.0001, 0.0052 | 0.0145 | 0.0001 | 0.0032 | weak |
| 2.448 | V4 (Ag d 30%, O p 24%, Tl s 20% and Au d 19%) | C1 (Tl p 33%, O p 23% and Ag s 15%) | 1.6630, 0.0012, 0.0080 | 1.0688 | 0.0008 | 0.0052 | allowed |
| 2.539 | V3 (Au d 45%, Ag d 25% and O p 16%) | C2 (O p 28%, As s 17%, O s 16% and Au d 12%) | 0.0003, 0.0056, 0.0057 | 0.0002 | 0.0037 | 0.0038 | weak |
| 2.655 | V5 (O p 35%, Ag d 34% and Au d 22%) | C1 (Tl p 33%, O p 23% and Ag s 15%) | 0.0020, 0.0061, 0.0004 | 0.0014 | 0.0042 | 0.0003 | weak |
| 2.712 | V6 (Au d 47%, O p 36% and Ag d 12%) | C1 (Tl p 33%, O p 23% and Ag s 15%) | 0.0029, 0.0006, 0.0019 | 0.0021 | 0.0004 | 0.0014 | weak |
| 2.751 | V4 (Ag d 30%, O p 24%, Tl s 20% and Au d 19%) | C2 (O p 28%, As s 17%, O s 16% and Au d 12%) | 0.1625, 0.0014, 0.0109 | 0.1173 | 0.0010 | 0.0078 | allowed |
| 2.796 | V7 (O p 33%, Ag d 31% and Au d 31%) | C1 (Tl p 33%, O p 23% and Ag s 15%) | 0.0490, 0.0004, 0.0036 | 0.0360 | 0.0003 | 0.0026 | weak |
| 2.821 | V8 (Ag d 59% and O p 29%) | C1 (Tl p 33%, O p 23% and Ag s 15%) | 0.0280, 0.0080, 0.0877 | 0.0208 | 0.0059 | 0.0649 | allowed |

At (0, 0.5, 0):

| ΔE (eV) | From | To | r² along x, y, z (Å²) | f along x | f along y | f along z | Kind |
| --- | --- | --- | --- | --- | --- | --- | --- |
| 2.089 | V1 (Au d 57%, O p 16% and Ag d 14%) | C1 (O p 23%, Tl p 20%, Tl s 15% and Ag s 12%) | 0.0024, 0.0209, 0.0520 | 0.0013 | 0.0115 | 0.0285 | weak |
| 2.281 | V1 (Au d 57%, O p 16% and Ag d 14%) | C2 (Tl p 24%, O p 22%, Tl s 19% and Ag s 14%) | 0.0000, 0.0004, 0.0010 | 0.0000 | 0.0002 | 0.0006 | forbidden |
| 2.531 | V2 (Au d 49%, Ag d 20% and O p 18%) | C1 (O p 23%, Tl p 20%, Tl s 15% and Ag s 12%) | 0.0878, 0.0020, 0.0011 | 0.0584 | 0.0013 | 0.0007 | allowed |
| 2.629 | V1 (Au d 57%, O p 16% and Ag d 14%) | C3 (O p 32%, Au d 15%, As s 13% and O s 11%) | 0.0590, 0.0206, 0.0026 | 0.0407 | 0.0143 | 0.0018 | weak |
| 2.690 | V3 (Au d 45%, Ag d 24% and O p 19%) | C1 (O p 23%, Tl p 20%, Tl s 15% and Ag s 12%) | 0.0116, 0.0002, 0.0000 | 0.0082 | 0.0001 | 0.0000 | weak |
| 2.721 | V1 (Au d 57%, O p 16% and Ag d 14%) | C4 (O p 35%, As s 19%, Au d 16% and O s 14%) | 0.0000, 0.0002, 0.0001 | 0.0000 | 0.0002 | 0.0001 | forbidden |
| 2.723 | V2 (Au d 49%, Ag d 20% and O p 18%) | C2 (Tl p 24%, O p 22%, Tl s 19% and Ag s 14%) | 0.0021, 0.0005, 0.0284 | 0.0015 | 0.0004 | 0.0203 | weak |
| 2.883 | V3 (Au d 45%, Ag d 24% and O p 19%) | C2 (Tl p 24%, O p 22%, Tl s 19% and Ag s 14%) | 0.0040, 0.0074, 0.0012 | 0.0031 | 0.0056 | 0.0009 | weak |
| 2.927 | V4 (O p 33%, Ag d 32% and Tl s 18%) | C1 (O p 23%, Tl p 20%, Tl s 15% and Ag s 12%) | 0.0416, 0.0022, 0.0022 | 0.0320 | 0.0017 | 0.0017 | weak |
| 2.983 | V5 (O p 34%, Ag d 32% and Tl s 20%) | C1 (O p 23%, Tl p 20%, Tl s 15% and Ag s 12%) | 0.3200, 0.0405, 0.0005 | 0.2505 | 0.0317 | 0.0004 | allowed |
| 3.071 | V2 (Au d 49%, Ag d 20% and O p 18%) | C3 (O p 32%, Au d 15%, As s 13% and O s 11%) | 0.0360, 0.0000, 0.0037 | 0.0290 | 0.0000 | 0.0029 | weak |
| 3.112 | V6 (Au d 43%, O p 35% and Ag d 17%) | C1 (O p 23%, Tl p 20%, Tl s 15% and Ag s 12%) | 0.0059, 0.0007, 0.0001 | 0.0048 | 0.0006 | 0.0001 | weak |

At (0, 0, 0.5):

| ΔE (eV) | From | To | r² along x, y, z (Å²) | f along x | f along y | f along z | Kind |
| --- | --- | --- | --- | --- | --- | --- | --- |
| 1.409 | V1 (Au d 58%, O p 17% and Ag d 11%) | C1 (As s 20%, O s 19%, O p 19%, Tl p 12% and Au d 11%) | 0.0318, 0.0000, 0.0032 | 0.0118 | 0.0000 | 0.0012 | weak |
| 1.546 | V1 (Au d 58%, O p 17% and Ag d 11%) | C2 (Tl p 25%, O p 23%, Ag s 14% and O s 11%) | 0.1321, 0.0000, 0.0019 | 0.0536 | 0.0000 | 0.0008 | allowed |
| 1.609 | V2 (Au d 56%, Ag d 22% and O p 13%) | C1 (As s 20%, O s 19%, O p 19%, Tl p 12% and Au d 11%) | 0.0000, 0.0726, 0.0000 | 0.0000 | 0.0307 | 0.0000 | weak |
| 1.747 | V2 (Au d 56%, Ag d 22% and O p 13%) | C2 (Tl p 25%, O p 23%, Ag s 14% and O s 11%) | 0.0000, 0.2198, 0.0000 | 0.0000 | 0.1008 | 0.0000 | allowed |
| 1.877 | V3 (Au d 52%, Ag d 26% and O p 11%) | C1 (As s 20%, O s 19%, O p 19%, Tl p 12% and Au d 11%) | 0.1445, 0.0000, 0.0234 | 0.0712 | 0.0000 | 0.0115 | allowed |
| 2.015 | V3 (Au d 52%, Ag d 26% and O p 11%) | C2 (Tl p 25%, O p 23%, Ag s 14% and O s 11%) | 0.0364, 0.0000, 0.0349 | 0.0192 | 0.0000 | 0.0185 | weak |
| 2.076 | V4 (Ag d 31%, O p 30% and Tl s 28%) | C1 (As s 20%, O s 19%, O p 19%, Tl p 12% and Au d 11%) | 1.0792, 0.0000, 0.0001 | 0.5880 | 0.0000 | 0.0001 | allowed |
| 2.214 | V4 (Ag d 31%, O p 30% and Tl s 28%) | C2 (Tl p 25%, O p 23%, Ag s 14% and O s 11%) | 2.3312, 0.0000, 0.0008 | 1.3545 | 0.0000 | 0.0005 | allowed |
| 2.335 | V5 (Ag d 61%, O p 24% and Au d 10%) | C1 (As s 20%, O s 19%, O p 19%, Tl p 12% and Au d 11%) | 0.0000, 0.0049, 0.0000 | 0.0000 | 0.0030 | 0.0000 | weak |
| 2.344 | V6 (Au d 45%, O p 37% and Ag d 12%) | C1 (As s 20%, O s 19%, O p 19%, Tl p 12% and Au d 11%) | 0.0051, 0.0000, 0.0005 | 0.0031 | 0.0000 | 0.0003 | weak |
| 2.368 | V7 (Au d 51% and O p 37%) | C1 (As s 20%, O s 19%, O p 19%, Tl p 12% and Au d 11%) | 0.0091, 0.0000, 0.0167 | 0.0057 | 0.0000 | 0.0104 | weak |
| 2.455 | V8 (Ag d 61% and O p 27%) | C1 (As s 20%, O s 19%, O p 19%, Tl p 12% and Au d 11%) | 0.0000, 0.0525, 0.0000 | 0.0000 | 0.0338 | 0.0000 | weak |

At Γ:

| ΔE (eV) | From | To | r² along x, y, z (Å²) | f along x | f along y | f along z | Kind |
| --- | --- | --- | --- | --- | --- | --- | --- |
| 1.524 | V1 (Au d 60% and O p 16%) | C1 (Tl p 31%, O p 25% and Ag s 14%) | 0.0001, 0.0000, 0.0226 | 0.0001 | 0.0000 | 0.0090 | weak |
| 1.707 | V2 (Au d 56%, Ag d 22% and O p 12%) | C1 (Tl p 31%, O p 25% and Ag s 14%) | 0.0000, 0.0190, 0.0000 | 0.0000 | 0.0085 | 0.0000 | weak |
| 1.981 | V3 (Au d 46%, Ag d 27% and O p 14%) | C1 (Tl p 31%, O p 25% and Ag s 14%) | 0.5888, 0.0000, 0.0009 | 0.3061 | 0.0000 | 0.0005 | allowed |
| 2.051 | V1 (Au d 60% and O p 16%) | C2 (As s 26%, O p 24% and O s 21%) | 0.0504, 0.0000, 0.0111 | 0.0271 | 0.0000 | 0.0060 | weak |
| 2.103 | V4 (O p 31%, Ag d 31% and Tl s 22%) | C1 (Tl p 31%, O p 25% and Ag s 14%) | 2.6309, 0.0000, 0.0013 | 1.4522 | 0.0000 | 0.0007 | allowed |
| 2.105 | V1 (Au d 60% and O p 16%) | C3 (O p 31%, As s 23% and O s 18%) | 0.0303, 0.0000, 0.0004 | 0.0168 | 0.0000 | 0.0002 | weak |
| 2.235 | V2 (Au d 56%, Ag d 22% and O p 12%) | C2 (As s 26%, O p 24% and O s 21%) | 0.0000, 0.1202, 0.0000 | 0.0000 | 0.0705 | 0.0000 | allowed |
| 2.288 | V2 (Au d 56%, Ag d 22% and O p 12%) | C3 (O p 31%, As s 23% and O s 18%) | 0.0000, 0.2748, 0.0000 | 0.0000 | 0.1650 | 0.0000 | allowed |
| 2.405 | V5 (Ag d 60%, O p 26% and Au d 10%) | C1 (Tl p 31%, O p 25% and Ag s 14%) | 0.0000, 0.0248, 0.0000 | 0.0000 | 0.0157 | 0.0000 | weak |
| 2.432 | V6 (Ag d 42% and O p 36%) | C1 (Tl p 31%, O p 25% and Ag s 14%) | 0.0024, 0.0000, 0.0089 | 0.0015 | 0.0000 | 0.0057 | weak |
| 2.474 | V7 (Au d 55% and O p 35%) | C1 (Tl p 31%, O p 25% and Ag s 14%) | 0.0189, 0.0000, 0.0036 | 0.0123 | 0.0000 | 0.0023 | weak |
| 2.508 | V3 (Au d 46%, Ag d 27% and O p 14%) | C2 (As s 26%, O p 24% and O s 21%) | 0.0135, 0.0000, 0.0049 | 0.0089 | 0.0000 | 0.0032 | weak |

The lowest transition, at (0, 0, 0.5), goes from Au d 58%, O p 17% and Ag d 11% to As s 20%, O s 19%, O p 19%, Tl p 12% and Au d 11%. It is weak, with f = 0.012 along x. The lowest allowed one at the points listed lies 0.137 eV higher, at (0, 0, 0.5).

#### The spectrum

These are rows of VASP's imaginary part, every 0.1 eV and then every 0.5, on the 2×3×2 mesh, from just under the gap, before any shift.

```
  frequency dependent IMAGINARY DIELECTRIC FUNCTION (independent particle, no local field effects) density-density
     E(ev)      X         Y         Z
    1.200000    0.000000    0.000000    0.000000
    1.300000    0.000000    0.000000    0.000000
    1.400000    0.000001    0.000001    0.000000
    1.500000    0.000120    0.000174    0.000026
    1.600000    0.004919    0.004469    0.001064
    1.700000    0.044873    0.015989    0.011952
    1.800000    0.112149    0.010325    0.042241
    1.900000    0.193298    0.015860    0.068517
    2.000000    0.978954    0.059129    0.089043
    2.100000    2.202378    0.144044    0.205865
    2.200000    3.688847    0.236532    0.169616
    2.300000    3.713291    0.164994    0.137677
    2.400000    3.153032    0.047226    0.223221
    2.500000    3.362969    0.082693    0.245798
    2.600000    3.525157    0.126609    0.227100
    2.700000    3.689636    0.221790    0.328749
    2.800000    3.457904    0.284525    0.410040
    2.900000    2.785162    0.571230    0.376198
    3.000000    2.086201    0.790368    0.499834
    3.100000    1.757378    0.533375    0.799410
    3.200000    1.559047    0.496672    0.731008
    3.300000    1.416448    0.794965    0.777609
    3.400000    1.750877    1.098781    0.885622
    3.500000    2.116531    1.227920    1.126202
    3.600000    2.119779    2.068970    1.614398
    3.700000    2.371585    2.900001    2.066494
    3.800000    2.812791    2.196985    2.112675
    3.900000    3.343934    1.459324    2.351211
    4.000000    4.245035    1.769135    2.911854
    4.100000    4.636264    2.148671    3.157524
    4.200000    3.345662    2.683596    3.331855
    4.300000    3.273467    3.395022    3.049541
    4.400000    3.883529    3.771034    2.828150
    4.500000    3.779901    4.540707    2.664198
    4.600000    3.912888    4.352893    2.635257
    4.700000    3.910666    3.561604    2.745956
    4.800000    3.771524    3.163089    2.868673
    4.900000    3.690731    3.278972    2.967589
    5.000000    3.777414    3.210493    3.097566
    5.100000    3.988108    3.244820    3.178369
    5.200000    4.134011    3.504850    3.525386
    5.300000    3.587402    3.786483    3.799592
    5.400000    3.775490    3.450704    3.728980
    5.500000    3.831515    3.283794    3.798773
    5.600000    3.852623    3.505532    4.347773
    5.700000    3.612602    3.608292    4.547707
    5.800000    3.368938    4.084153    4.631422
    5.900000    3.750738    4.289023    5.249224
    6.000000    3.736700    3.475051    5.847808
    6.100000    3.245393    2.988741    5.639916
    6.200000    3.181044    3.244900    5.317042
    6.300000    3.461615    3.093203    5.006346
    6.400000    3.287231    3.126377    5.618699
    6.500000    2.730800    3.295568    5.922945
    6.600000    2.319601    3.104384    5.915171
    6.700000    2.415081    2.971419    6.202018
    6.800000    2.689823    2.796608    6.329761
    6.900000    2.691105    2.649959    6.078105
    7.000000    2.689947    3.011297    5.360621
    7.100000    2.745381    3.144009    4.939548
    7.200000    2.588263    2.904651    4.382753
    7.300000    2.506129    2.627811    3.848071
    7.400000    2.506318    2.630975    3.556727
    7.500000    2.297442    2.607001    3.540481
    7.600000    2.248223    2.607609    3.502544
    7.700000    2.180924    2.390188    3.236656
    7.800000    2.042441    2.269637    3.080085
    7.900000    1.952775    2.348039    3.120832
    8.000000    1.973554    2.384930    3.015566
    8.100000    2.024072    2.329378    2.734332
    8.200000    1.982630    2.290201    2.684513
    8.300000    1.951727    2.258383    2.713514
    8.400000    1.969144    2.262739    2.557320
    8.500000    2.061900    2.342796    2.361332
    8.600000    2.206381    2.467189    2.323779
    8.700000    2.320325    2.532119    2.405018
    8.800000    2.403038    2.431121    2.505531
    8.900000    2.508905    2.343972    2.481463
    9.000000    2.717078    2.509905    2.438238
    9.100000    2.898778    2.714864    2.433661
    9.200000    2.973167    3.084880    2.326748
    9.300000    3.048901    3.157264    2.253062
    9.400000    3.311803    3.172680    2.324606
    9.500000    3.258427    3.205635    2.435304
    9.600000    2.965679    3.113035    2.435501
    9.700000    2.997709    3.292539    2.388530
    9.800000    3.259166    3.560579    2.401213
    9.900000    3.709483    3.674613    2.536602
   10.000000    4.018193    3.513107    2.586948
   10.100000    3.824567    3.341287    2.473086
   10.200000    3.743909    3.489216    2.546224
   10.300000    3.762991    3.492645    2.678748
   10.400000    3.903730    3.546402    2.756781
   10.500000    3.937966    3.631505    2.784215
   10.600000    3.867952    3.635963    2.660927
   10.700000    3.935097    3.700131    2.531107
   10.800000    3.779446    3.805380    2.618132
   10.900000    3.874105    3.731690    2.668661
   11.000000    3.870068    3.787593    2.648570
   11.100000    3.776712    4.146894    2.656324
   11.200000    3.937482    4.143891    2.648766
   11.300000    4.125480    4.029910    2.760525
   11.400000    4.305442    4.359381    2.897850
   11.500000    4.431131    4.607072    2.921867
   12.000000    3.764282    4.171385    3.175717
   12.500000    2.871124    2.997660    3.851602
   13.000000    2.403696    2.403167    2.702721
   13.500000    2.342958    2.291317    2.568354
   14.000000    2.267372    2.254339    2.497495
   14.500000    2.044579    2.185697    1.894848
   15.000000    1.867387    1.870112    1.592628
   15.500000    1.701685    1.752415    1.558375
   16.000000    1.605208    1.578195    1.650559
   16.500000    1.837657    1.737995    1.811364
   17.000000    1.661476    1.768457    1.878619
   17.500000    1.522505    1.611526    1.732292
   18.000000    1.428483    1.447384    1.442791
   18.500000    1.491559    1.476241    1.439647
   19.000000    1.425707    1.359946    1.353900
   19.500000    1.368453    1.364280    1.274273
   20.000000    1.327621    1.377578    1.251246
   20.500000    1.281631    1.357866    1.134855
   21.000000    1.272450    1.259715    1.176048
   21.500000    1.143042    1.110171    1.220106
   22.000000    1.139472    1.055287    1.108334
   22.500000    1.061381    0.984632    1.016473
   23.000000    0.950947    0.872560    0.857599
   23.500000    0.844400    0.881721    0.889076
   24.000000    0.759009    0.801813    0.827206
```

Every transition under 30 eV was moved up by the 0.810 eV that brings the gap to HSE06's, with its dipole kept, and ε₁ was found again. That takes the mean static permittivity from 4.82 to 4.39, with principal values from 4.09 to 4.81.

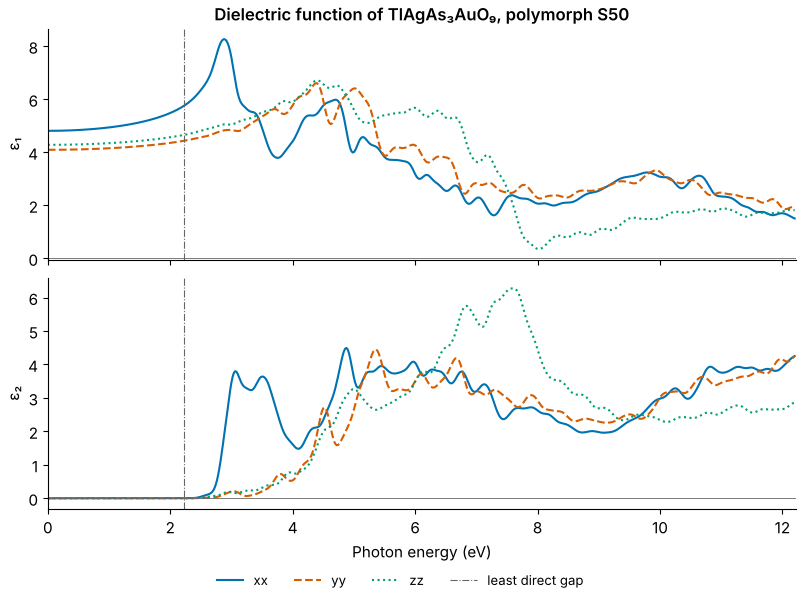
The real (top) and imaginary (bottom) diagonal parts of the dielectric tensor from independent transitions in r²SCAN+rVV10, moved up by 0.81 eV to HSE06's gap, smoothed by 0.05 eV.

The table gives the tensor that results, in the axes above, each value as a mean over 0.02 eV. The complex index is n + ik = √ε, the absorption coefficient is α = 4πk/λ, and the reflectance face on is |(√ε − 1)/(√ε + 1)|². In the table n, k and α are those of the mean of the tensor's diagonal, and R is the mean over its three principal polarisations.

| Energy (eV) | ε₁ xx | ε₁ yy | ε₁ zz | ε₁ xz | ε₂ xx | ε₂ yy | ε₂ zz | ε₂ xz | n | k | α (1/µm) | R (%) |
| --- | --- | --- | --- | --- | --- | --- | --- | --- | --- | --- | --- | --- |
| 0.0 | 4.81 | 4.09 | 4.28 | 0.00 | 0.00 | 0.00 | 0.00 | 0.00 | 2.096 | 0.000 | 0.00 | 12.5 |
| 0.5 | 4.84 | 4.11 | 4.29 | 0.00 | 0.00 | 0.00 | 0.00 | 0.00 | 2.101 | 0.000 | 0.00 | 12.6 |
| 1.0 | 4.94 | 4.15 | 4.34 | 0.00 | 0.00 | 0.00 | 0.00 | 0.00 | 2.116 | 0.000 | 0.00 | 12.8 |
| 1.3 | 5.04 | 4.19 | 4.39 | 0.00 | 0.00 | 0.00 | 0.00 | 0.00 | 2.130 | 0.000 | 0.00 | 13.0 |
| 1.4 | 5.08 | 4.21 | 4.41 | 0.00 | 0.00 | 0.00 | 0.00 | 0.00 | 2.136 | 0.000 | 0.00 | 13.1 |
| 1.5 | 5.12 | 4.23 | 4.43 | 0.00 | 0.00 | 0.00 | 0.00 | 0.00 | 2.143 | 0.000 | 0.00 | 13.2 |
| 1.6 | 5.18 | 4.25 | 4.45 | 0.00 | 0.00 | 0.00 | 0.00 | 0.00 | 2.151 | 0.000 | 0.00 | 13.3 |
| 1.7 | 5.24 | 4.27 | 4.48 | 0.00 | 0.00 | 0.00 | 0.00 | 0.00 | 2.159 | 0.000 | 0.00 | 13.4 |
| 1.8 | 5.31 | 4.30 | 4.50 | 0.00 | 0.00 | 0.00 | 0.00 | 0.00 | 2.169 | 0.000 | 0.00 | 13.6 |
| 1.9 | 5.39 | 4.32 | 4.53 | 0.00 | 0.00 | 0.00 | 0.00 | 0.00 | 2.179 | 0.000 | 0.00 | 13.7 |
| 2.0 | 5.48 | 4.35 | 4.57 | 0.00 | 0.00 | 0.00 | 0.00 | 0.00 | 2.191 | 0.000 | 0.00 | 13.9 |
| 2.1 | 5.59 | 4.39 | 4.60 | 0.00 | 0.00 | 0.00 | 0.00 | 0.00 | 2.204 | 0.000 | 0.00 | 14.1 |
| 2.2 | 5.71 | 4.42 | 4.64 | 0.00 | 0.00 | 0.00 | 0.00 | 0.00 | 2.219 | 0.000 | 0.00 | 14.3 |
| 2.3 | 5.87 | 4.46 | 4.69 | -0.01 | 0.00 | 0.00 | 0.00 | 0.00 | 2.238 | 0.000 | 0.00 | 14.5 |
| 2.4 | 6.07 | 4.51 | 4.74 | -0.01 | 0.00 | 0.00 | 0.00 | 0.00 | 2.260 | 0.001 | 0.01 | 14.9 |
| 2.5 | 6.34 | 4.56 | 4.81 | -0.03 | 0.04 | 0.01 | 0.01 | -0.01 | 2.288 | 0.005 | 0.12 | 15.2 |
| 2.6 | 6.65 | 4.61 | 4.88 | -0.04 | 0.11 | 0.01 | 0.04 | -0.04 | 2.319 | 0.011 | 0.30 | 15.6 |
| 2.7 | 7.17 | 4.69 | 4.93 | -0.01 | 0.16 | 0.01 | 0.07 | -0.07 | 2.366 | 0.017 | 0.46 | 16.2 |
| 2.8 | 8.09 | 4.78 | 5.01 | 0.02 | 0.76 | 0.05 | 0.08 | -0.09 | 2.442 | 0.061 | 1.73 | 17.2 |
| 2.9 | 8.33 | 4.84 | 5.07 | 0.13 | 2.15 | 0.13 | 0.19 | -0.15 | 2.471 | 0.167 | 4.90 | 17.8 |
| 3.0 | 7.73 | 4.85 | 5.02 | 0.30 | 3.63 | 0.21 | 0.18 | 0.08 | 2.438 | 0.275 | 8.37 | 18.0 |
| 3.1 | 6.03 | 4.77 | 5.14 | 0.02 | 3.81 | 0.19 | 0.14 | 0.33 | 2.324 | 0.297 | 9.35 | 17.2 |
| 3.2 | 5.78 | 4.88 | 5.23 | -0.24 | 3.28 | 0.06 | 0.21 | 0.08 | 2.315 | 0.256 | 8.29 | 16.9 |
| 3.3 | 5.47 | 5.06 | 5.27 | -0.05 | 3.21 | 0.08 | 0.24 | -0.09 | 2.308 | 0.255 | 8.52 | 16.9 |
| 3.4 | 5.57 | 5.20 | 5.37 | 0.01 | 3.37 | 0.12 | 0.22 | -0.01 | 2.334 | 0.265 | 9.13 | 17.3 |
| 3.5 | 4.91 | 5.35 | 5.51 | 0.02 | 3.69 | 0.21 | 0.31 | 0.03 | 2.312 | 0.303 | 10.77 | 17.5 |
| 3.6 | 4.18 | 5.49 | 5.56 | -0.06 | 3.50 | 0.28 | 0.41 | 0.11 | 2.274 | 0.307 | 11.22 | 17.2 |
| 3.7 | 3.81 | 5.69 | 5.65 | -0.17 | 2.83 | 0.54 | 0.38 | 0.01 | 2.264 | 0.276 | 10.35 | 16.6 |
| 3.8 | 3.76 | 5.48 | 5.89 | -0.13 | 2.21 | 0.80 | 0.48 | -0.08 | 2.260 | 0.257 | 9.91 | 16.0 |
| 3.9 | 4.14 | 5.43 | 5.94 | -0.10 | 1.81 | 0.56 | 0.78 | -0.14 | 2.286 | 0.230 | 9.08 | 15.9 |
| 4.0 | 4.38 | 5.76 | 5.85 | 0.00 | 1.60 | 0.49 | 0.74 | -0.18 | 2.318 | 0.204 | 8.26 | 16.3 |
| 4.1 | 4.85 | 6.13 | 6.10 | 0.07 | 1.41 | 0.78 | 0.76 | -0.11 | 2.395 | 0.205 | 8.54 | 17.2 |
| 4.2 | 5.37 | 6.11 | 6.26 | 0.06 | 1.71 | 1.08 | 0.88 | -0.06 | 2.445 | 0.251 | 10.67 | 18.1 |
| 4.3 | 5.39 | 6.39 | 6.58 | 0.04 | 2.10 | 1.18 | 1.09 | -0.02 | 2.490 | 0.292 | 12.72 | 18.9 |
| 4.4 | 5.40 | 6.74 | 6.76 | -0.01 | 2.10 | 1.90 | 1.57 | -0.01 | 2.536 | 0.366 | 16.30 | 19.8 |
| 4.5 | 5.82 | 6.01 | 6.57 | -0.07 | 2.30 | 2.90 | 2.03 | -0.07 | 2.523 | 0.478 | 21.82 | 20.2 |
| 4.6 | 5.87 | 4.88 | 6.37 | -0.02 | 2.79 | 2.33 | 2.12 | -0.16 | 2.439 | 0.494 | 23.05 | 19.2 |
| 4.7 | 6.04 | 5.37 | 6.56 | 0.00 | 3.26 | 1.46 | 2.30 | -0.18 | 2.492 | 0.470 | 22.37 | 19.7 |
| 4.8 | 5.79 | 6.02 | 6.40 | 0.15 | 4.18 | 1.74 | 2.88 | -0.30 | 2.531 | 0.580 | 28.22 | 21.2 |
| 4.9 | 4.46 | 6.20 | 6.06 | 0.39 | 4.69 | 2.11 | 3.10 | -0.05 | 2.455 | 0.673 | 33.40 | 21.4 |
| 5.0 | 3.81 | 6.48 | 5.59 | 0.08 | 3.46 | 2.61 | 3.33 | 0.19 | 2.392 | 0.655 | 33.20 | 20.2 |
| 5.1 | 4.61 | 6.25 | 5.19 | -0.03 | 3.26 | 3.35 | 3.09 | -0.06 | 2.408 | 0.671 | 34.70 | 20.2 |
| 5.2 | 4.50 | 5.95 | 5.09 | 0.08 | 3.82 | 3.70 | 2.86 | -0.08 | 2.388 | 0.724 | 38.17 | 20.5 |
| 5.3 | 4.24 | 5.50 | 5.14 | 0.03 | 3.74 | 4.40 | 2.67 | -0.13 | 2.354 | 0.765 | 41.09 | 20.5 |
| 5.4 | 4.19 | 4.32 | 5.32 | 0.25 | 3.94 | 4.46 | 2.63 | -0.29 | 2.293 | 0.802 | 43.90 | 20.5 |
| 5.5 | 3.77 | 3.77 | 5.40 | 0.47 | 3.93 | 3.67 | 2.77 | 0.00 | 2.218 | 0.780 | 43.46 | 19.5 |
| 5.6 | 3.71 | 4.05 | 5.43 | 0.32 | 3.73 | 3.13 | 2.84 | 0.18 | 2.220 | 0.729 | 41.35 | 18.8 |
| 5.7 | 3.71 | 4.22 | 5.49 | 0.25 | 3.72 | 3.27 | 2.95 | 0.24 | 2.241 | 0.740 | 42.73 | 19.1 |
| 5.8 | 3.66 | 4.13 | 5.47 | 0.11 | 3.80 | 3.24 | 3.09 | 0.28 | 2.235 | 0.756 | 44.42 | 19.2 |
| 5.9 | 3.66 | 4.23 | 5.59 | 0.06 | 3.94 | 3.21 | 3.12 | 0.23 | 2.252 | 0.760 | 45.44 | 19.5 |
| 6.0 | 3.13 | 4.33 | 5.72 | -0.05 | 4.17 | 3.49 | 3.49 | 0.26 | 2.252 | 0.825 | 50.17 | 20.4 |
| 6.1 | 2.95 | 3.94 | 5.49 | -0.17 | 3.60 | 3.80 | 3.81 | 0.09 | 2.202 | 0.849 | 52.48 | 20.0 |
| 6.2 | 3.24 | 3.53 | 5.28 | -0.07 | 3.76 | 3.49 | 3.76 | -0.07 | 2.175 | 0.844 | 53.02 | 19.6 |
| 6.3 | 2.89 | 3.76 | 5.51 | 0.13 | 3.85 | 3.24 | 3.77 | -0.11 | 2.178 | 0.832 | 53.12 | 19.6 |
| 6.4 | 2.79 | 3.86 | 5.59 | 0.26 | 3.82 | 3.46 | 4.28 | 0.08 | 2.202 | 0.875 | 56.76 | 20.3 |
| 6.5 | 2.47 | 3.80 | 5.25 | 0.13 | 3.64 | 3.62 | 4.54 | 0.27 | 2.160 | 0.910 | 59.93 | 20.3 |
| 6.6 | 2.70 | 3.72 | 5.31 | -0.07 | 3.34 | 4.03 | 4.59 | 0.20 | 2.178 | 0.916 | 61.26 | 20.4 |
| 6.7 | 2.78 | 2.93 | 5.32 | -0.03 | 3.73 | 4.28 | 5.20 | 0.01 | 2.170 | 1.015 | 68.91 | 21.7 |
| 6.8 | 2.20 | 2.30 | 4.67 | 0.12 | 3.82 | 3.60 | 5.82 | 0.06 | 2.053 | 1.075 | 74.07 | 21.5 |
| 6.9 | 2.00 | 2.70 | 3.89 | 0.13 | 3.27 | 3.01 | 5.66 | 0.13 | 1.970 | 1.010 | 70.60 | 19.6 |
| 7.0 | 2.32 | 2.87 | 3.60 | 0.13 | 3.14 | 3.23 | 5.34 | 0.25 | 1.976 | 0.987 | 70.05 | 19.3 |
| 7.1 | 2.23 | 2.72 | 3.72 | 0.01 | 3.45 | 3.11 | 5.01 | 0.31 | 1.963 | 0.982 | 70.64 | 19.2 |
| 7.2 | 1.76 | 2.90 | 4.01 | -0.09 | 3.34 | 3.10 | 5.49 | 0.36 | 1.975 | 1.006 | 73.43 | 19.8 |
| 7.3 | 1.55 | 2.72 | 3.41 | -0.28 | 2.79 | 3.29 | 5.94 | 0.24 | 1.913 | 1.048 | 77.53 | 19.7 |
| 7.4 | 1.91 | 2.52 | 3.13 | -0.22 | 2.34 | 3.12 | 5.92 | 0.10 | 1.880 | 1.008 | 75.62 | 18.5 |
| 7.5 | 2.33 | 2.48 | 2.66 | -0.26 | 2.39 | 3.00 | 6.23 | 0.08 | 1.884 | 1.028 | 78.18 | 18.9 |
| 7.6 | 2.40 | 2.45 | 2.05 | -0.20 | 2.67 | 2.82 | 6.30 | -0.07 | 1.851 | 1.061 | 81.73 | 19.4 |
| 7.7 | 2.25 | 2.68 | 1.19 | -0.10 | 2.71 | 2.66 | 6.17 | -0.02 | 1.788 | 1.075 | 83.91 | 19.7 |
| 7.8 | 2.26 | 2.82 | 0.65 | -0.13 | 2.67 | 2.97 | 5.40 | 0.00 | 1.741 | 1.057 | 83.60 | 19.8 |
| 7.9 | 2.18 | 2.52 | 0.55 | -0.11 | 2.74 | 3.12 | 4.98 | -0.05 | 1.698 | 1.064 | 85.20 | 19.7 |
| 8.0 | 2.03 | 2.23 | 0.30 | -0.08 | 2.62 | 2.94 | 4.45 | -0.02 | 1.612 | 1.036 | 84.00 | 19.0 |
| 8.1 | 2.10 | 2.30 | 0.42 | -0.10 | 2.51 | 2.65 | 3.89 | -0.06 | 1.585 | 0.952 | 78.18 | 17.4 |
| 8.2 | 2.02 | 2.36 | 0.68 | -0.04 | 2.52 | 2.65 | 3.59 | -0.07 | 1.590 | 0.917 | 76.25 | 16.5 |
| 8.3 | 1.98 | 2.39 | 0.87 | -0.03 | 2.31 | 2.59 | 3.53 | -0.05 | 1.590 | 0.884 | 74.36 | 15.7 |
| 8.4 | 2.10 | 2.33 | 0.83 | 0.00 | 2.24 | 2.60 | 3.51 | -0.04 | 1.587 | 0.877 | 74.64 | 15.6 |
| 8.5 | 2.10 | 2.27 | 0.78 | -0.01 | 2.20 | 2.41 | 3.28 | -0.04 | 1.558 | 0.844 | 72.68 | 14.9 |
| 8.6 | 2.13 | 2.44 | 0.92 | 0.05 | 2.06 | 2.28 | 3.08 | 0.00 | 1.567 | 0.789 | 68.76 | 13.9 |
| 8.7 | 2.29 | 2.57 | 1.01 | -0.01 | 1.96 | 2.35 | 3.11 | 0.05 | 1.598 | 0.774 | 68.21 | 13.9 |
| 8.8 | 2.44 | 2.55 | 0.89 | -0.03 | 1.98 | 2.39 | 3.04 | 0.03 | 1.598 | 0.773 | 68.94 | 14.1 |
| 8.9 | 2.48 | 2.54 | 0.89 | -0.07 | 2.02 | 2.33 | 2.76 | 0.03 | 1.590 | 0.745 | 67.24 | 13.6 |
| 9.0 | 2.54 | 2.59 | 1.12 | -0.07 | 1.97 | 2.29 | 2.67 | -0.03 | 1.612 | 0.717 | 65.44 | 13.0 |
| 9.1 | 2.67 | 2.68 | 1.12 | -0.01 | 1.96 | 2.25 | 2.72 | -0.03 | 1.630 | 0.708 | 65.33 | 13.1 |
| 9.2 | 2.79 | 2.78 | 1.05 | -0.01 | 1.97 | 2.26 | 2.59 | 0.00 | 1.639 | 0.693 | 64.65 | 13.1 |
| 9.3 | 2.95 | 2.89 | 1.16 | -0.02 | 2.04 | 2.33 | 2.37 | 0.00 | 1.670 | 0.673 | 63.46 | 12.9 |
| 9.4 | 3.05 | 2.91 | 1.36 | -0.01 | 2.19 | 2.46 | 2.32 | 0.01 | 1.705 | 0.681 | 64.84 | 13.0 |
| 9.5 | 3.08 | 2.86 | 1.53 | -0.02 | 2.31 | 2.52 | 2.38 | 0.05 | 1.725 | 0.697 | 67.12 | 13.3 |
| 9.6 | 3.12 | 2.80 | 1.53 | -0.09 | 2.39 | 2.45 | 2.50 | 0.06 | 1.728 | 0.708 | 68.90 | 13.5 |
| 9.7 | 3.21 | 2.99 | 1.48 | -0.16 | 2.49 | 2.34 | 2.50 | -0.02 | 1.745 | 0.699 | 68.76 | 13.6 |
| 9.8 | 3.25 | 3.19 | 1.49 | -0.13 | 2.70 | 2.49 | 2.45 | -0.14 | 1.777 | 0.716 | 71.17 | 14.1 |
| 9.9 | 3.19 | 3.32 | 1.48 | 0.00 | 2.90 | 2.69 | 2.43 | -0.19 | 1.794 | 0.745 | 74.75 | 14.6 |
| 10.0 | 3.06 | 3.29 | 1.50 | 0.12 | 2.98 | 3.05 | 2.33 | -0.12 | 1.794 | 0.777 | 78.72 | 15.0 |
| 10.1 | 3.07 | 3.04 | 1.61 | 0.11 | 3.04 | 3.17 | 2.27 | 0.00 | 1.788 | 0.790 | 80.90 | 15.0 |
| 10.2 | 2.98 | 2.94 | 1.75 | 0.03 | 3.28 | 3.17 | 2.32 | 0.05 | 1.795 | 0.814 | 84.17 | 15.3 |
| 10.3 | 2.66 | 2.83 | 1.76 | -0.03 | 3.28 | 3.21 | 2.42 | -0.02 | 1.767 | 0.840 | 87.74 | 15.5 |
| 10.4 | 2.64 | 2.85 | 1.72 | 0.04 | 2.99 | 3.10 | 2.43 | -0.05 | 1.749 | 0.812 | 85.55 | 14.9 |
| 10.5 | 2.95 | 3.00 | 1.74 | 0.02 | 2.97 | 3.27 | 2.40 | -0.01 | 1.791 | 0.804 | 85.56 | 15.2 |
| 10.6 | 3.12 | 2.88 | 1.83 | 0.06 | 3.25 | 3.55 | 2.41 | -0.08 | 1.821 | 0.843 | 90.52 | 16.0 |
| 10.7 | 3.11 | 2.60 | 1.87 | 0.17 | 3.65 | 3.66 | 2.52 | 0.01 | 1.826 | 0.897 | 97.28 | 16.9 |
| 10.8 | 2.72 | 2.35 | 1.78 | 0.07 | 3.99 | 3.53 | 2.58 | 0.12 | 1.782 | 0.944 | 103.38 | 17.3 |
| 10.9 | 2.36 | 2.43 | 1.76 | 0.03 | 3.85 | 3.34 | 2.49 | 0.07 | 1.743 | 0.925 | 102.20 | 16.7 |
| 11.0 | 2.34 | 2.49 | 1.89 | 0.02 | 3.74 | 3.47 | 2.53 | 0.12 | 1.758 | 0.923 | 102.91 | 16.8 |
| 11.1 | 2.32 | 2.42 | 1.87 | -0.06 | 3.77 | 3.50 | 2.67 | 0.07 | 1.758 | 0.942 | 106.00 | 17.1 |
| 11.2 | 2.25 | 2.40 | 1.80 | 0.02 | 3.89 | 3.55 | 2.75 | 0.02 | 1.757 | 0.967 | 109.74 | 17.6 |
| 11.3 | 2.04 | 2.36 | 1.66 | 0.01 | 3.95 | 3.63 | 2.79 | 0.11 | 1.735 | 0.995 | 114.01 | 18.0 |
| 11.4 | 1.95 | 2.26 | 1.55 | -0.07 | 3.86 | 3.64 | 2.67 | 0.10 | 1.705 | 0.994 | 114.84 | 17.8 |
| 11.5 | 1.84 | 2.30 | 1.64 | -0.07 | 3.94 | 3.69 | 2.53 | 0.07 | 1.706 | 0.993 | 115.72 | 17.7 |
| 11.6 | 1.72 | 2.17 | 1.76 | -0.12 | 3.80 | 3.82 | 2.61 | 0.04 | 1.700 | 1.003 | 117.94 | 17.9 |
| 11.7 | 1.77 | 2.06 | 1.68 | -0.09 | 3.85 | 3.73 | 2.68 | -0.02 | 1.692 | 1.011 | 119.91 | 18.0 |
| 11.8 | 1.62 | 2.24 | 1.69 | -0.07 | 3.87 | 3.75 | 2.64 | -0.02 | 1.693 | 1.009 | 120.67 | 18.1 |
| 11.9 | 1.65 | 2.20 | 1.71 | -0.08 | 3.78 | 4.11 | 2.66 | -0.03 | 1.707 | 1.030 | 124.24 | 18.5 |
| 12.0 | 1.72 | 1.85 | 1.75 | -0.03 | 3.92 | 4.17 | 2.65 | -0.10 | 1.698 | 1.054 | 128.21 | 18.9 |
| 12.1 | 1.63 | 1.88 | 1.85 | 0.06 | 4.11 | 4.03 | 2.74 | -0.04 | 1.707 | 1.062 | 130.28 | 19.1 |
| 12.2 | 1.47 | 1.97 | 1.80 | 0.03 | 4.29 | 4.32 | 2.89 | 0.06 | 1.725 | 1.110 | 137.29 | 20.2 |
| 12.5 | 0.56 | 1.01 | 1.67 | -0.07 | 4.33 | 5.01 | 2.91 | -0.07 | 1.628 | 1.254 | 158.90 | 23.0 |
| 13.0 | -0.20 | -0.36 | 1.63 | -0.01 | 3.46 | 3.89 | 3.55 | 0.11 | 1.416 | 1.284 | 169.13 | 25.3 |
| 13.5 | -0.10 | -0.39 | 0.13 | -0.17 | 2.55 | 2.53 | 4.34 | 0.06 | 1.229 | 1.277 | 174.70 | 25.8 |
| 14.0 | 0.23 | 0.19 | 0.10 | -0.02 | 2.39 | 2.35 | 2.83 | 0.01 | 1.163 | 1.086 | 154.04 | 20.5 |
| 14.5 | 0.16 | 0.28 | 0.14 | 0.00 | 2.24 | 2.14 | 2.69 | -0.01 | 1.130 | 1.042 | 153.12 | 19.6 |
| 15.0 | 0.03 | 0.16 | -0.23 | 0.01 | 2.18 | 2.24 | 2.13 | -0.04 | 1.041 | 1.048 | 159.34 | 21.0 |
| 15.5 | 0.07 | 0.08 | -0.07 | 0.11 | 2.02 | 1.96 | 1.87 | -0.06 | 0.994 | 0.980 | 153.92 | 19.5 |
| 16.0 | 0.11 | 0.18 | 0.23 | 0.06 | 1.73 | 1.87 | 1.49 | -0.01 | 0.970 | 0.876 | 142.12 | 16.5 |
| 16.5 | 0.22 | 0.19 | 0.40 | -0.01 | 1.61 | 1.68 | 1.55 | 0.02 | 0.975 | 0.826 | 138.17 | 14.9 |
| 17.0 | 0.38 | 0.38 | 0.48 | 0.01 | 1.66 | 1.66 | 1.81 | 0.01 | 1.042 | 0.820 | 141.35 | 14.0 |
| 17.5 | 0.21 | 0.27 | 0.33 | -0.05 | 1.77 | 1.73 | 1.77 | -0.06 | 1.012 | 0.868 | 154.04 | 15.7 |
| 18.0 | 0.11 | 0.17 | 0.20 | 0.05 | 1.66 | 1.62 | 1.82 | -0.03 | 0.966 | 0.881 | 160.70 | 16.8 |
| 18.5 | 0.19 | 0.14 | 0.00 | 0.04 | 1.44 | 1.52 | 1.52 | 0.03 | 0.897 | 0.833 | 156.12 | 16.4 |
| 19.0 | 0.23 | 0.23 | 0.11 | -0.04 | 1.48 | 1.48 | 1.46 | 0.01 | 0.916 | 0.806 | 155.17 | 15.2 |
| 19.5 | 0.16 | 0.17 | 0.11 | -0.01 | 1.48 | 1.49 | 1.42 | 0.00 | 0.900 | 0.814 | 160.80 | 15.7 |
| 20.0 | 0.14 | 0.19 | 0.11 | 0.02 | 1.38 | 1.41 | 1.29 | -0.03 | 0.870 | 0.782 | 158.57 | 15.3 |
| 20.5 | 0.15 | 0.22 | 0.15 | 0.00 | 1.31 | 1.40 | 1.28 | 0.01 | 0.870 | 0.763 | 158.63 | 14.7 |
| 21.0 | 0.11 | 0.09 | 0.08 | -0.01 | 1.36 | 1.40 | 1.25 | 0.01 | 0.847 | 0.790 | 168.07 | 16.0 |
| 21.5 | 0.11 | 0.00 | 0.17 | -0.01 | 1.29 | 1.31 | 1.17 | 0.01 | 0.822 | 0.763 | 166.34 | 15.8 |
| 22.0 | -0.05 | -0.08 | 0.14 | -0.06 | 1.14 | 1.17 | 1.19 | 0.00 | 0.766 | 0.764 | 170.41 | 17.4 |
| 22.5 | 0.05 | -0.01 | -0.01 | 0.00 | 1.14 | 1.14 | 1.15 | -0.01 | 0.759 | 0.752 | 171.55 | 17.1 |
| 23.0 | -0.04 | -0.01 | -0.03 | -0.01 | 1.09 | 1.02 | 1.06 | -0.05 | 0.717 | 0.737 | 171.73 | 17.9 |
| 23.5 | -0.06 | -0.05 | -0.07 | 0.00 | 1.00 | 0.95 | 0.94 | -0.03 | 0.672 | 0.715 | 170.29 | 18.7 |
| 24.0 | -0.11 | -0.02 | 0.00 | 0.05 | 0.91 | 0.88 | 0.85 | 0.00 | 0.648 | 0.680 | 165.40 | 18.4 |
| 24.5 | -0.07 | -0.04 | -0.01 | -0.01 | 0.80 | 0.85 | 0.88 | -0.01 | 0.635 | 0.665 | 165.24 | 18.5 |
| 25.0 | -0.05 | -0.05 | -0.09 | 0.02 | 0.70 | 0.77 | 0.76 | 0.00 | 0.583 | 0.638 | 161.54 | 19.9 |

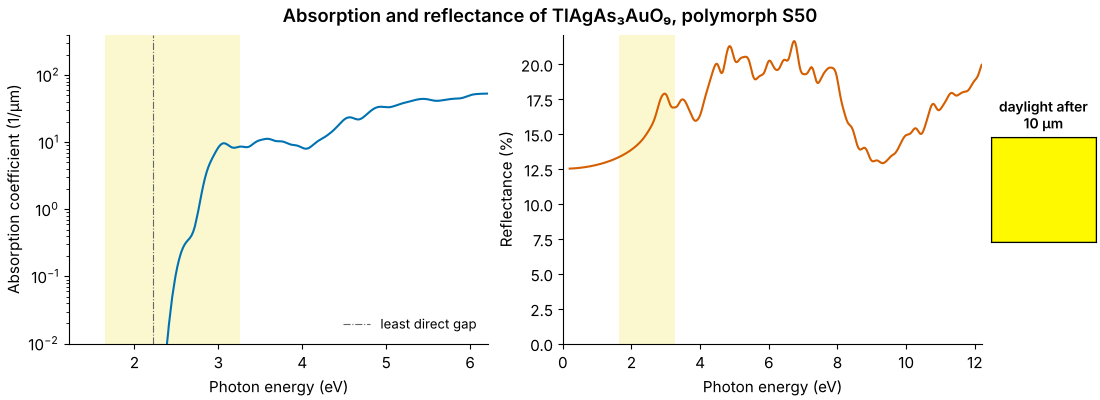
The absorption coefficient of the mean permittivity (left), and the reflectance face on as a mean over polarisations, smoothed by 0.05 eV (middle), moved up by 0.81 eV to HSE06's gap. Yellow marks the visible range. The square is the colour of daylight after 10 µm of the crystal, with no loss to reflection.

Daylight that has passed 10 µm of the crystal has the CIELAB coordinates L* 96, a* -17, b* 118, which is yellow. With no shift it has L* 1, a* 7, b* 2, which is black. Daylight and the eye are the CIE's standards, D65 and the observer of 1931.

These are the most prominent peaks of the mean ε₂ between bands below 12 eV, after smoothing by 0.1 eV. The shares are those of the transitions within 0.25 eV of each, by the shells on which they start and end.

| Energy (eV) | ε₂ | Largest shares |
| --- | --- | --- |
| 3.54 | 1.35 | Ag d → O p 9% |
| 6.74 | 4.28 | O p → O p 15%, Au d → O p 8% and Ag d → O p 8% |

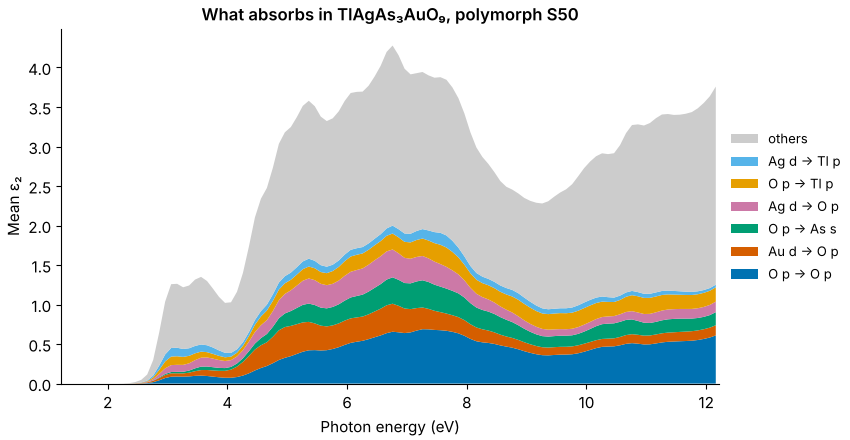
The mean ε₂, moved up by 0.81 eV to HSE06's gap, smoothed by 0.1 eV and split by the shells on which its transitions start and end. The shares are those at the coarser mesh's points, by the states' weights in the atoms' spheres.

#### Energy loss and films

A fast electron loses energy in proportion to −Im(1/ε), which peaks at a plasmon, where ε₁ passes through zero. A peak at which ε₁ stays far from zero comes from transitions between bands, and the main plasmon can lie above the range shown. Local fields, which are left out, move such peaks, and transitions above 30 eV count here only by their static part. The curve is highest near the end of its range, and isn't reliable there, since local fields can damp such a rise strongly and the calculated bands are running out.

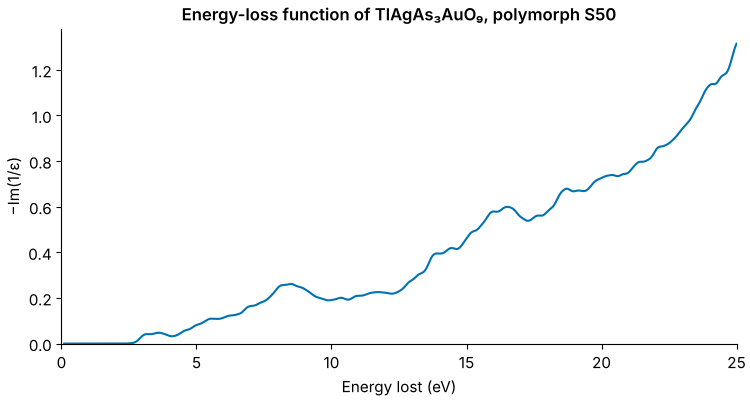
The loss function of the mean permittivity, as fast electrons would see it at small angles, moved up by 0.81 eV to HSE06's gap, smoothed by 0.1 eV.

A free-standing film of thickness d passes the share |(1 − r²) e^(iδ) / (1 − r² e^(2iδ))|² of the light, with r = (√ε − 1)/(√ε + 1) and δ = 2π √ε d/λ. The table gives it in %, for the mean permittivity.

| Wavelength (nm) | 50 nm | 200 nm | 1000 nm |
| --- | --- | --- | --- |
| 193 | 4.1 | 0.0 | 0.0 |
| 248 | 14.1 | 0.1 | 0.0 |
| 355 | 38.7 | 8.2 | 0.0 |
| 405 | 37.1 | 9.8 | 0.0 |
| 486 | 53.1 | 87.0 | 45.3 |
| 589 | 60.5 | 56.6 | 56.6 |
| 656 | 64.5 | 64.8 | 62.3 |
| 1064 | 81.0 | 80.7 | 99.9 |
| 1550 | 89.7 | 60.4 | 71.7 |
| 2500 | 95.7 | 66.7 | 68.1 |

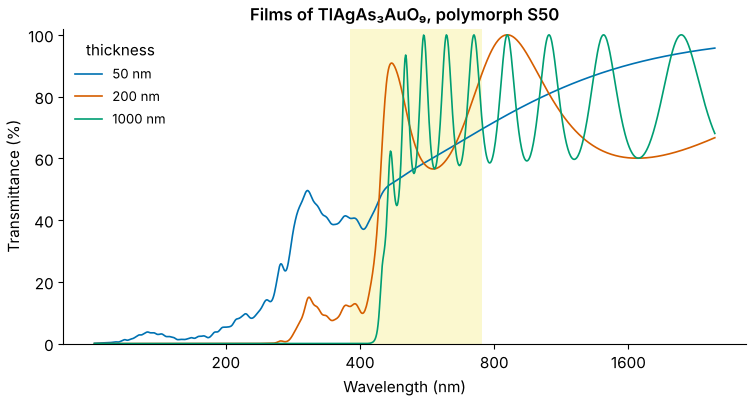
The transmittance of free-standing films of fine grains, with their interference fringes, moved up by 0.81 eV to HSE06's gap. Yellow marks the visible range.

#### Refractive index

Under the gap the principal indices are the roots of the tensor's eigenvalues, and the birefringence is the greatest less the least. The lattice's part, which lowers the index in the infrared, is left out.

| Wavelength (nm) | Least | Middle | Greatest | Mean | Birefringence |
| --- | --- | --- | --- | --- | --- |
| 589 | 2.095 | 2.146 | 2.365 | 2.202 | 0.270 |
| 656 | 2.079 | 2.128 | 2.319 | 2.175 | 0.241 |
| 1064 | 2.042 | 2.089 | 2.233 | 2.122 | 0.191 |
| 1550 | 2.032 | 2.078 | 2.211 | 2.107 | 0.179 |
| 2500 | 2.026 | 2.072 | 2.199 | 2.099 | 0.173 |
| 5000 | 2.024 | 2.070 | 2.194 | 2.096 | 0.171 |

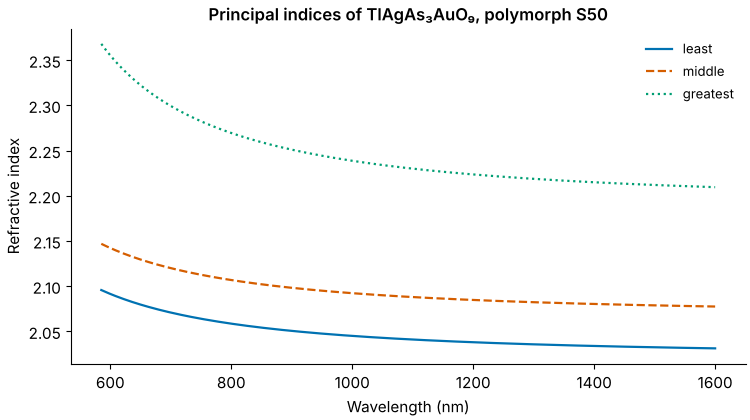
The three principal refractive indices where the crystal doesn't absorb by direct transitions, moved up by 0.81 eV to HSE06's gap. The lattice's part is left out.

Up to 1.66 eV the mean permittivity fits Sellmeier's form n² = 2.9835 + 1.4096 λ²/(λ² − 0.08511), with λ in µm, and misses by 7.5e-05 as a root mean square. From it come the group index, n − λ dn/dλ, and the dispersion of the group velocity, λ³/(2πc²) d²n/dλ². The lattice's part, which turns the dispersion negative in the infrared, is left out.

| Wavelength (nm) | Index | Group index | Dispersion (fs²/mm) |
| --- | --- | --- | --- |
| 1064 | 2.123 | 2.181 | 363 |
| 1550 | 2.108 | 2.134 | 219 |
| 2500 | 2.101 | 2.110 | 127 |

#### Excitons

The gap is indirect, so this is the exciton between the two band edges, and not the one that light makes directly. The band structure's run gave the edges' curvatures along x, y and z, as inverse masses in units of the free electron's: 0.262, 0.126, 0.021 for holes and 2.877, 1.680, 1.963 for electrons. Their means are 0.136 and 2.173, so the reduced mass is μ = 1/(0.136 + 2.173) = 0.433. With the electronic permittivity ε = 4.39, the hydrogen model binds an exciton by 13.606 eV × μ/ε² = 305 meV, at a radius of 0.529 Å × ε/μ = 5.4 Å. That radius is under 8 Å, the least at which the model is trusted here, so the number only says that the exciton is tightly bound.

#### As a solar absorber

A film of thickness d with a mirror behind it absorbs the share 1 − exp(−2αd) of each energy in the standard spectrum AM1.5G (ASTM G173, 1000 W/m²), which gives its short-circuit current J. Its dark current is taken as the emission of a perfect absorber with its gap of 2.1437 eV, without spin–orbit coupling, at 300 K: J₀ = 2πq (kT)³ (x² + 2x + 2) exp(−x)/(h³c²) = 1.87e-30 mA/cm², with q the electron's charge and x the gap over kT. So a weak edge lowers the current, and isn't allowed to raise the open-circuit voltage, V = kT ln(J/J₀ + 1)/q. The efficiency is the greatest power on the diode's curve, J × V × the fill factor, over the sunlight's. All the sunlight above the gap would give 11.6 mA/cm² and 19.8%, which is Shockley and Queisser's limit. Defects, reflection and transport are left out.

| Thickness (nm) | J (mA/cm²) | Share of the light above the gap (%) | V (V) | Fill factor | Efficiency (%) |
| --- | --- | --- | --- | --- | --- |
| 50 | 1.73 | 15 | 1.784 | 0.925 | 2.8 |
| 100 | 2.58 | 22 | 1.794 | 0.925 | 4.3 |
| 200 | 3.34 | 29 | 1.801 | 0.926 | 5.6 |
| 500 | 4.18 | 36 | 1.807 | 0.926 | 7.0 |
| 1000 | 4.89 | 42 | 1.811 | 0.926 | 8.2 |
| 2000 | 5.67 | 49 | 1.814 | 0.926 | 9.5 |
| 5000 | 6.58 | 57 | 1.818 | 0.926 | 11.1 |

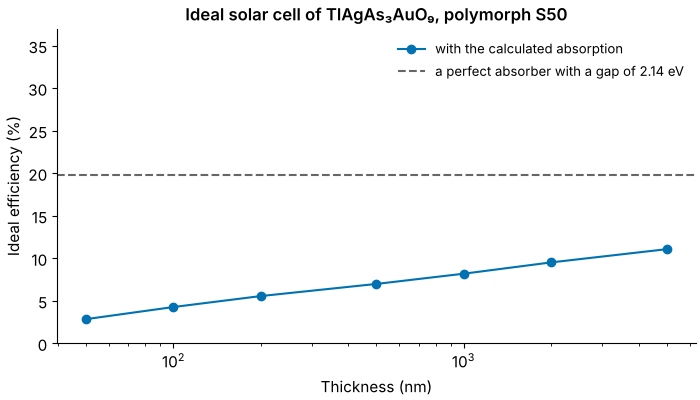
An ideal solar cell's efficiency against the film's thickness, with two passes of the light and a perfect absorber's dark current.

#### Error bars

Each value was found again from the coarser mesh's spectrum, and with the gap raised by its own error bar. Its error bar is the root of the sum of the two changes' squares. That covers the sampling of the Brillouin zone alone. The last column has each value with r²SCAN+rVV10's own gap, and so shows how much it hangs on the functional. Neither covers excitons, local fields or the lattice's motion.

|  | Finer mesh | Coarser mesh | Gap raised by its error bar | ± | With no shift |
| --- | --- | --- | --- | --- | --- |
| Mean electronic permittivity after the shift | 4.393 | 4.525 | 4.393 | 0.132 | 4.824 |
| Least principal permittivity | 4.092 | 4.164 | 4.092 | 0.071 | 4.437 |
| Greatest principal permittivity | 4.808 | 5.149 | 4.807 | 0.341 | 5.379 |
| Mean index at 589 nm | 2.2017 | 2.2413 | 2.2016 | 0.0396 | – |
| Birefringence at 589 nm without local fields | 0.2700 | 0.3536 | 0.2699 | 0.0836 | – |
| Energy at which absorption first reaches 1 per µm (eV) | 2.763 | 2.793 | 2.764 | 0.029 | 1.978 |
| Absorption 0.5 eV above the least direct gap (1/µm) | 0.55 | 0.34 | 0.55 | 0.22 | 0.38 |
| Absorption 1 eV above the least direct gap (1/µm) | 8.40 | 30.37 | 8.40 | 21.98 | 6.17 |
| Ideal solar efficiency of a 500 nm film (%) | 6.99 | 7.02 | 6.98 | 0.03 | 15.62 |
| Ideal solar efficiency of a 2 µm film (%) | 9.52 | 10.98 | 9.51 | 1.46 | 19.10 |
| Solar limit of a perfect absorber with the same gap (%) | 19.76 | 19.76 | 19.75 | 0.01 | 33.60 |
| Reflectance at 589 nm (%) | 14.08 | 14.64 | 14.07 | 0.57 | 18.42 |

The error bar of HSE06's gaps is the 0.0006 eV between its two meshes, and covers the mesh alone.

#### Limits

The least gap is 0.08 eV under the least direct one, and absorption between the two, which needs a phonon, is left out.

The shift rests on HSE06. Another hybrid can give another gap, which the error bars don't cover.

The exciton's radius is too small for the hydrogen model, so its binding is only a rough size.

Local fields differ between the axes, so they can change the birefringence by far more than its error bar here. A self-consistent response to a field includes them, and this spectrum doesn't.

Gaussians at a few k-points give the absorption just above the edge as separate bumps, and what they spill under the least direct gap is cut from ε₂ but kept in ε₁. So the onset and any thin film's efficiency are rough.

Further known sources of error: the limited number of empty bands.

## Carrier masses of TlAgAs3AuO9 (S50)

The bands are VASP's, in r²SCAN, with a Hubbard U where the polymorph has one.

The values are those of state S50, which stands for the polymorph.

### The bands

The cell, in Å, is the one relaxed in r²SCAN+rVV10, with 60 atoms. Tensors below are in its Cartesian frame, directions in square brackets are the nearest short multiples of its vectors, within 8°, and k-points are fractions of its reciprocal vectors.

```
    7.3032    -4.2108     0.0121
    7.3032     4.2108     0.0121
    1.9774     4.2108    12.9960
```

The density was found in r²SCAN without spin–orbit coupling, in VASP, with plane waves to 500 eV on a 4×4×4 mesh. rVV10, which serves the forces, is left out.

VASP printed these iterations, with the energy, its change and the residuals:

```
       N       E                     dE             d eps       ncg     rms          rms(c)
DAV:   1    -0.943992789184E+03   -0.94399E+03   -0.13399E+01 24336   0.172E+01    0.710E+00
DAV:   2    -0.944023807591E+03   -0.31018E-01   -0.16418E+00 28720   0.799E+00    0.532E+00
DAV:   3    -0.944027078906E+03   -0.32713E-02   -0.41768E-01 29136   0.446E+00    0.151E+00
DAV:   4    -0.944007179899E+03    0.19899E-01   -0.11397E-01 25984   0.252E+00    0.325E-01
DAV:   5    -0.944010467064E+03   -0.32872E-02   -0.44892E-02 30008   0.919E-01    0.129E-01
DAV:   6    -0.944010531627E+03   -0.64563E-04   -0.27762E-03 22208   0.503E-01    0.679E-02
DAV:   7    -0.944010795795E+03   -0.26417E-03   -0.25935E-03 17864   0.211E-01    0.464E-02
DAV:   8    -0.944010812450E+03   -0.16655E-04   -0.16105E-04 13328   0.118E-01    0.404E-02
DAV:   9    -0.944010812594E+03   -0.14441E-06   -0.11354E-04 12928   0.631E-02
   1 F= -.94401081E+03 E0= -.94401081E+03  d E =-.832350E-57
```

Transport needs the bands' slopes within a few kT of each edge, which a uniform mesh smooths over where a valley is narrow. So the levels were found on a 6×6×6 mesh, and its spacing was then halved, up to three times, wherever a band bends sharply near an edge. That gave 91 distinct k-points, 68 of them on the uniform mesh. 10 valence and 3 conduction bands come within 1.2 eV of the edges, and BoltzTraP2 fitted each by a Fourier series that reaches 144 Å in real space. The density, the levels and the fit took 16345 s on 16 CPUs (AMD EPYC).

These are the levels in eV that VASP returned at those k-points, beginning with the nearest to either edge. V1 is the highest valence level and C1 the lowest conduction level.

| k | V3 | V2 | V1 | C1 | C2 | C3 |
| --- | --- | --- | --- | --- | --- | --- |
| (0, 0, 0.5) | 2.9194 | 3.1862 | 3.3930 | 4.8231 | 4.9724 | 6.3004 |
| (0, 0.5, 0) | 2.8622 | 3.0217 | 3.4660 | 5.5785 | 5.7743 | 6.1148 |
| (0, 0.5, 0.167) | 2.8617 | 3.0238 | 3.4655 | 5.5869 | 5.7631 | 6.1189 |
| (0, 0.5, 0.333) | 2.8695 | 3.0262 | 3.4645 | 5.6156 | 5.7317 | 6.1269 |
| (0, 0.5, 0.5) | 2.8781 | 3.0265 | 3.4642 | 5.6457 | 5.7016 | 6.1303 |
| (0.167, 0.5, −0.333) | 2.8792 | 3.0168 | 3.4577 | 5.5728 | 5.8683 | 5.9829 |
| (0.167, 0.5, −0.167) | 2.8897 | 3.0269 | 3.4576 | 5.5624 | 5.8661 | 5.9937 |
| (0.167, 0.5, 0.5) | 2.9030 | 3.0274 | 3.4561 | 5.6101 | 5.8199 | 6.0474 |
| (0.167, 0.5, 0) | 2.8968 | 3.0475 | 3.4556 | 5.5824 | 5.8269 | 6.0718 |
| (0, 0.333, −0.333) | 2.8783 | 3.0638 | 3.4553 | 5.3052 | 5.4413 | 6.3518 |
| (0.167, 0.5, 0.333) | 2.9101 | 3.0485 | 3.4542 | 5.6358 | 5.7822 | 6.1305 |
| (0.167, 0.5, 0.167) | 2.9024 | 3.0579 | 3.4538 | 5.6162 | 5.7922 | 6.1479 |
| (0, 0.333, 0.5) | 2.8872 | 3.0627 | 3.4531 | 5.3333 | 5.4964 | 6.2681 |
| (0, 0, 0.417) | 2.9183 | 3.1860 | 3.3917 | 4.8367 | 4.9795 | 6.2463 |
| (0, 0.333, −0.167) | 2.8692 | 3.0588 | 3.4526 | 5.2971 | 5.4844 | 6.3214 |
| (0.167, −0.333, 0.167) | 2.9108 | 3.0690 | 3.4521 | 5.3242 | 5.6655 | 6.3740 |
| (0.167, −0.333, 0.333) | 2.9145 | 3.0723 | 3.4513 | 5.3299 | 5.6626 | 6.3732 |
| (0.167, −0.333, 0) | 2.9150 | 3.0436 | 3.4501 | 5.3238 | 5.7612 | 6.3067 |
| (0.167, −0.333, 0.5) | 2.9224 | 3.0514 | 3.4483 | 5.3339 | 5.7543 | 6.2976 |
| (0, 0.333, 0.333) | 2.8845 | 3.0565 | 3.4482 | 5.3383 | 5.6624 | 6.0820 |
| (0, 0.333, 0) | 2.8642 | 3.0526 | 3.4476 | 5.3103 | 5.6225 | 6.1319 |
| (0.167, 0.333, 0.5) | 2.8685 | 3.0864 | 3.4476 | 5.3593 | 5.5161 | 6.1596 |
| (0.167, −0.333, −0.167) | 2.9226 | 3.0123 | 3.4469 | 5.3269 | 5.9318 | 6.1214 |
| (0.167, −0.333, −0.333) | 2.9263 | 3.0173 | 3.4460 | 5.3314 | 5.9203 | 6.1376 |
| (0.167, 0.333, −0.333) | 2.8537 | 3.0873 | 3.4459 | 5.3052 | 5.5172 | 6.1907 |
| (0, 0.333, 0.167) | 2.8692 | 3.0514 | 3.4454 | 5.3267 | 5.8297 | 5.9032 |
| (0.167, 0.333, 0.333) | 2.8844 | 3.0874 | 3.4433 | 5.4580 | 5.5635 | 6.0637 |
| (0.333, −0.333, −0.333) | 2.9737 | 2.9981 | 3.4430 | 5.4504 | 6.1030 | 6.1652 |
| (0.333, −0.333, 0.5) | 2.9533 | 3.0449 | 3.4425 | 5.4493 | 6.0189 | 6.2219 |
| (0.333, 0.5, 0.5) | 2.9545 | 3.0337 | 3.4414 | 5.6371 | 5.9181 | 6.0678 |
| (0.333, 0.5, −0.333) | 2.9520 | 3.0351 | 3.4414 | 5.6168 | 5.8967 | 6.0656 |
| (0.333, 0.333, 0.5) | 2.8766 | 3.0804 | 3.4412 | 5.4889 | 5.7704 | 5.9985 |
| (0.333, −0.333, 0) | 2.9399 | 3.0917 | 3.4409 | 5.4458 | 5.9393 | 6.3008 |
| (0.167, 0.333, −0.167) | 2.8572 | 3.0894 | 3.4397 | 5.3430 | 5.5497 | 6.1435 |
| (0.333, −0.333, 0.167) | 2.9345 | 3.1088 | 3.4397 | 5.4433 | 5.9112 | 6.3503 |
| (0.333, 0.333, 0.333) | 2.9133 | 3.0795 | 3.4394 | 5.5977 | 5.7422 | 6.0156 |
| (0.167, 0.333, 0.167) | 2.8828 | 3.0898 | 3.4371 | 5.4519 | 5.7491 | 5.8825 |
| (0.167, −0.167, 0.333) | 2.9175 | 3.0933 | 3.4366 | 5.0823 | 5.3008 | 6.5189 |
| (0.333, 0.5, 0.333) | 2.9787 | 3.0582 | 3.4361 | 5.6393 | 5.9339 | 6.1235 |
| (0.333, 0.5, −0.167) | 2.9735 | 3.0597 | 3.4361 | 5.6024 | 5.9037 | 6.0877 |
| (0.333, 0.333, −0.333) | 2.9003 | 3.0821 | 3.4360 | 5.4648 | 5.7792 | 5.9934 |
| (0.167, 0.333, 0) | 2.8698 | 3.0908 | 3.4352 | 5.4093 | 5.6638 | 5.9889 |
| (0.5, 0.5, 0.5) | 2.9728 | 3.0433 | 3.4346 | 5.6601 | 6.0034 | 6.0359 |
| (0.167, −0.167, 0.167) | 2.9175 | 3.0867 | 3.4338 | 5.0890 | 5.3615 | 6.3838 |
| (0.333, 0.333, 0.167) | 2.9440 | 3.0804 | 3.4321 | 5.6723 | 5.7593 | 6.0064 |
| (0.333, 0.5, 0.167) | 2.9806 | 3.0829 | 3.4302 | 5.6223 | 5.9250 | 6.1848 |
| (0.333, 0.5, 0) | 2.9784 | 3.0830 | 3.4301 | 5.6054 | 5.9150 | 6.1598 |
| (0.5, 0.5, 0.333) | 3.0145 | 3.0443 | 3.4301 | 5.6499 | 6.0094 | 6.0225 |
| (0.333, 0.333, −0.167) | 2.9331 | 3.0830 | 3.4285 | 5.5208 | 5.7945 | 6.0022 |
| (0.167, −0.167, 0) | 2.9199 | 3.0699 | 3.4281 | 5.0973 | 5.5379 | 6.0956 |
| (0.333, 0.333, 0) | 2.9489 | 3.0822 | 3.4265 | 5.6054 | 5.8187 | 6.0004 |
| (0, 0.083, −0.417) | 2.9132 | 3.1728 | 3.4003 | 4.8634 | 5.0063 | 6.3260 |
| (0.167, −0.167, −0.167) | 2.9246 | 3.0586 | 3.4253 | 5.0999 | 5.7813 | 5.8149 |
| (0.167, 0.167, 0.5) | 2.8754 | 3.1518 | 3.4222 | 5.0312 | 5.2116 | 6.2480 |
| (0.167, 0.167, 0.333) | 2.8864 | 3.1502 | 3.4211 | 5.1200 | 5.2399 | 6.1615 |
| (0, 0.083, 0.5) | 2.9145 | 3.1726 | 3.4010 | 4.8685 | 5.0084 | 6.3121 |
| (0.5, 0.5, 0.167) | 3.0462 | 3.0589 | 3.4207 | 5.6291 | 5.9916 | 6.0632 |
| (0, 0, 0.333) | 2.9156 | 3.1855 | 3.3882 | 4.8698 | 5.0067 | 6.1219 |
| (0, 0.167, 0.5) | 2.9046 | 3.1392 | 3.4192 | 4.9890 | 5.1164 | 6.3329 |
| (0, 0.167, −0.333) | 2.8979 | 3.1390 | 3.4175 | 4.9714 | 5.1094 | 6.3850 |
| (0.5, 0.5, 0) | 3.0471 | 3.0740 | 3.4157 | 5.6187 | 5.9866 | 6.0848 |
| (0.167, 0.167, −0.333) | 2.8615 | 3.1526 | 3.4150 | 5.0452 | 5.2228 | 6.2724 |
| (0, 0.167, 0.333) | 2.9047 | 3.1358 | 3.4136 | 5.0341 | 5.2339 | 6.0488 |
| (0.167, 0.167, 0.167) | 2.8839 | 3.1496 | 3.4128 | 5.1737 | 5.4025 | 5.8608 |
| (0.083, 0.083, 0.5) | 2.9047 | 3.1770 | 3.4025 | 4.8789 | 5.0350 | 6.3342 |
| (0, 0.167, −0.167) | 2.8909 | 3.1353 | 3.4100 | 5.0054 | 5.2025 | 6.1130 |
| (0, 0.083, −0.333) | 2.9102 | 3.1723 | 3.3974 | 4.8821 | 5.0212 | 6.2351 |
| (0.083, 0.083, −0.417) | 2.9009 | 3.1772 | 3.4000 | 4.8825 | 5.0374 | 6.3022 |
| (0.167, 0.167, −0.167) | 2.8585 | 3.1519 | 3.4065 | 5.1157 | 5.3242 | 5.9953 |
| (0, 0.167, 0.167) | 2.9001 | 3.1317 | 3.4059 | 5.0429 | 5.4789 | 5.7279 |
| (0.167, 0.167, 0) | 2.8699 | 3.1504 | 3.4053 | 5.1582 | 5.5555 | 5.6901 |
| (0, 0.167, 0) | 2.8929 | 3.1312 | 3.4040 | 5.0308 | 5.4249 | 5.7915 |
| (0.083, 0.083, 0.417) | 2.9069 | 3.1765 | 3.4026 | 4.9032 | 5.0448 | 6.2548 |
| (0.083, 0.083, 0.333) | 2.9069 | 3.1758 | 3.4002 | 4.9454 | 5.0730 | 6.1205 |
| (0, 0.083, 0.417) | 2.9140 | 3.1720 | 3.3993 | 4.8960 | 5.0277 | 6.2060 |
| (0.083, 0.083, 0.25) | 2.9052 | 3.1751 | 3.3959 | 4.9799 | 5.1393 | 5.9648 |
| (0, 0.083, 0.333) | 2.9121 | 3.1709 | 3.3957 | 4.9289 | 5.0771 | 6.0608 |
| (0.083, 0.083, −0.333) | 2.8964 | 3.1771 | 3.3956 | 4.9093 | 5.0571 | 6.1859 |
| (0, 0.083, −0.25) | 2.9070 | 3.1713 | 3.3930 | 4.9111 | 5.0642 | 6.0951 |
| (0, 0.083, 0.25) | 2.9098 | 3.1697 | 3.3910 | 4.9496 | 5.1678 | 5.8994 |
| (0.083, 0.083, 0.167) | 2.9024 | 3.1746 | 3.3907 | 4.9946 | 5.2483 | 5.8004 |
| (0.083, 0.083, −0.25) | 2.8929 | 3.1766 | 3.3905 | 4.9424 | 5.1081 | 6.0366 |
| (0, 0.083, −0.167) | 2.9048 | 3.1700 | 3.3883 | 4.9341 | 5.1466 | 5.9356 |
| (0, 0, 0.25) | 2.9126 | 3.1848 | 3.3833 | 4.9017 | 5.0702 | 5.9680 |
| (0, 0.083, 0.167) | 2.9081 | 3.1686 | 3.3865 | 4.9587 | 5.2918 | 5.7324 |
| (0.083, 0.083, −0.167) | 2.8917 | 3.1759 | 3.3859 | 4.9667 | 5.1999 | 5.8742 |
| (0, 0.083, −0.083) | 2.9045 | 3.1688 | 3.3845 | 4.9484 | 5.2639 | 5.7687 |
| (0.083, 0.083, −0.083) | 2.8930 | 3.1752 | 3.3833 | 4.9824 | 5.3244 | 5.7080 |
| (0, 0, 0.167) | 2.9103 | 3.1842 | 3.3784 | 4.9204 | 5.1749 | 5.8018 |
| (0, 0, 0.083) | 2.9096 | 3.1837 | 3.3746 | 4.9295 | 5.3090 | 5.6334 |
| (0, 0, 0) | 2.9095 | 3.1835 | 3.3733 | 4.9323 | 5.4390 | 5.4924 |

BoltzTraP2 returned 3.4660 eV for the valence band's top and 4.8233 eV for the conduction band's bottom. Their difference is a gap of 1.357 eV, against 1.334 eV in the run that relaxed the cell, which had rVV10 and other settings. A semilocal gap is too narrow, and a hybrid functional widens it by mixing in exact exchange. In separate runs in our DFT code, the dielectric-dependent hybrid of r²SCAN made this state's gap 1.367 eV wider than r²SCAN did, so for transport the two sides were moved that much further apart. That matters only for carriers that heat excites across it, and leaves the masses as they are.

A series can swing between its points, so 40 further k-points beside the edges were calculated and kept out of the fit:

| k | V1 calculated | V1 fitted | C1 calculated | C1 fitted |
| --- | --- | --- | --- | --- |
| (−0.007, −0.012, −0.007) | 3.3734 | 3.3735 | 4.9332 | 4.9332 |
| (−0.035, −0.009, 0.019) | 3.3747 | 3.3748 | 4.9375 | 4.9374 |
| (0.016, 0.032, −0.047) | 3.3747 | 3.3747 | 4.9351 | 4.9351 |
| (−0.009, 0.059, 0.038) | 3.3790 | 3.3790 | 4.9456 | 4.9453 |
| (−0.007, −0.012, 0.159) | 3.3779 | 3.3780 | 4.9204 | 4.9204 |
| (−0.035, −0.009, 0.185) | 3.3794 | 3.3794 | 4.9212 | 4.9212 |
| (0.016, 0.032, 0.12) | 3.3775 | 3.3774 | 4.9355 | 4.9357 |
| (−0.009, 0.059, 0.205) | 3.3848 | 3.3848 | 4.9380 | 4.9381 |
| (−0.007, −0.012, 0.326) | 3.3878 | 3.3878 | 4.8707 | 4.8707 |
| (−0.035, −0.009, 0.352) | 3.3891 | 3.3892 | 4.8689 | 4.8690 |
| (0.016, 0.032, 0.286) | 3.3871 | 3.3870 | 4.9033 | 4.9035 |
| (−0.009, 0.059, 0.371) | 3.3940 | 3.3940 | 4.8923 | 4.8923 |
| (−0.007, −0.012, 0.493) | 3.3931 | 3.3931 | 4.8239 | 4.8239 |
| (−0.035, −0.009, −0.481) | 3.3943 | 3.3943 | 4.8298 | 4.8297 |
| (0.016, 0.032, 0.453) | 3.3938 | 3.3938 | 4.8368 | 4.8367 |
| (−0.009, 0.059, −0.462) | 3.3976 | 3.3977 | 4.8452 | 4.8449 |
| (−0.007, 0.155, −0.341) | 3.4153 | 3.4153 | 4.9556 | 4.9562 |
| (−0.035, 0.158, −0.315) | 3.4184 | 3.4185 | 4.9735 | 4.9748 |
| (0.016, 0.199, −0.38) | 3.4260 | 3.4258 | 5.0186 | 5.0174 |
| (−0.009, 0.226, −0.295) | 3.4327 | 3.4326 | 5.0746 | 5.0709 |
| (−0.007, 0.488, −0.007) | 3.4659 | 3.4659 | 5.5756 | 5.5766 |
| (−0.035, 0.491, 0.019) | 3.4656 | 3.4656 | 5.5748 | 5.5759 |
| (0.016, −0.468, −0.047) | 3.4650 | 3.4650 | 5.5596 | 5.5655 |
| (−0.009, −0.441, 0.038) | 3.4639 | 3.4639 | 5.5242 | 5.5316 |
| (−0.007, 0.488, 0.159) | 3.4651 | 3.4652 | 5.5822 | 5.5843 |
| (−0.035, 0.491, 0.185) | 3.4650 | 3.4650 | 5.5769 | 5.5811 |
| (0.016, −0.468, 0.12) | 3.4657 | 3.4658 | 5.5636 | 5.5679 |
| (−0.009, −0.441, 0.205) | 3.4652 | 3.4652 | 5.5278 | 5.5352 |
| (−0.007, 0.488, 0.326) | 3.4642 | 3.4641 | 5.6068 | 5.6122 |
| (−0.035, 0.491, 0.352) | 3.4640 | 3.4640 | 5.6012 | 5.6103 |
| (0.016, −0.468, 0.286) | 3.4652 | 3.4651 | 5.5891 | 5.5890 |
| (−0.009, −0.441, 0.371) | 3.4644 | 3.4644 | 5.5603 | 5.5630 |
| (−0.007, 0.488, 0.493) | 3.4641 | 3.4641 | 5.6387 | 5.6432 |
| (−0.035, 0.491, −0.481) | 3.4637 | 3.4637 | 5.6362 | 5.6415 |
| (0.016, −0.468, 0.453) | 3.4640 | 3.4639 | 5.6146 | 5.6242 |
| (−0.009, −0.441, −0.462) | 3.4624 | 3.4624 | 5.5736 | 5.5917 |
| (0.16, 0.488, −0.341) | 3.4584 | 3.4584 | 5.5728 | 5.5718 |
| (0.132, 0.491, −0.315) | 3.4606 | 3.4606 | 5.5702 | 5.5724 |
| (0.182, −0.468, −0.38) | 3.4550 | 3.4551 | 5.5602 | 5.5688 |
| (0.157, −0.441, −0.295) | 3.4561 | 3.4561 | 5.5161 | 5.5322 |

Over all the bands, weighted by how near each level is to its edge, the root mean square miss is 0.6 meV. The series doesn't overshoot the calculated edges.

### Valleys and band edges

A valley is a minimum of a band's distance from the gap. Minima with a barrier of under 15 meV between them count as one valley, which is placed at a point of symmetry if it holds one, and its depth is that of its lowest point. These lie within 0.3 eV of their edge. Copies are those that symmetry makes, less any that are joined in that way, and more copies or bands hold more carriers at the same energy.

| Carriers | k | Depth (eV) | Copies | Bands |
| --- | --- | --- | --- | --- |
| holes | (0.5, 0, 0.5) | 0.000 | 2 | 1 |
| holes | (0, 0, 0.5) | 0.280 | 1 | 1 |
| electrons | (0, 0, 0.5) | 0.000 | 1 | 1 |
| electrons | (0, 0, 0.5) | 0.149 | 1 | 1 |

The highest valence band is 0.09 eV wide among the calculated points, and the lowest conduction band 0.85 eV.

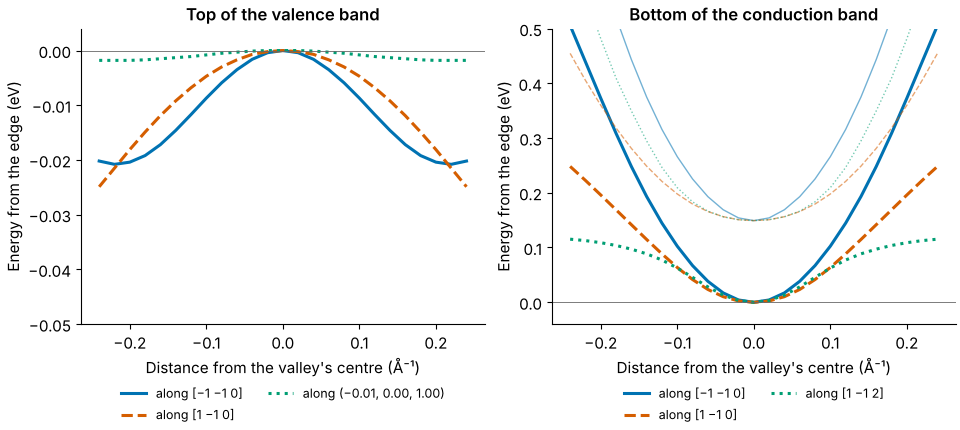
The interpolated bands of TlAgAs3AuO9 (S50) near each edge, in r²SCAN, along the three principal axes of that side's conductivity. Thick lines are the band at the edge, and thin ones any of the next three that come into view. The two panels have their own scales.

The band at the holes' edge, in eV from that edge, through k = (0.5, 0, 0.5):

| Distance (Å⁻¹) | Along [−1 −1 0] | Along [1 −1 0] | Along (−0.01, 0.00, 1.00) |
| --- | --- | --- | --- |
| −0.24 | −0.0202 | −0.0249 | −0.0018 |
| −0.22 | −0.0208 | −0.0215 | −0.0018 |
| −0.20 | −0.0204 | −0.0181 | −0.0018 |
| −0.18 | −0.0192 | −0.0149 | −0.0017 |
| −0.16 | −0.0172 | −0.0119 | −0.0015 |
| −0.14 | −0.0146 | −0.0092 | −0.0013 |
| −0.12 | −0.0117 | −0.0068 | −0.0011 |
| −0.10 | −0.0087 | −0.0047 | −0.0008 |
| −0.08 | −0.0059 | −0.0030 | −0.0005 |
| −0.06 | −0.0035 | −0.0017 | −0.0003 |
| −0.04 | −0.0016 | −0.0007 | −0.0001 |
| −0.02 | −0.0004 | −0.0002 | 0.0000 |
| 0.00 | 0.0000 | 0.0000 | 0.0000 |
| 0.02 | −0.0004 | −0.0002 | 0.0000 |
| 0.04 | −0.0016 | −0.0007 | −0.0001 |
| 0.06 | −0.0035 | −0.0017 | −0.0003 |
| 0.08 | −0.0059 | −0.0030 | −0.0005 |
| 0.10 | −0.0087 | −0.0047 | −0.0008 |
| 0.12 | −0.0117 | −0.0068 | −0.0011 |
| 0.14 | −0.0146 | −0.0092 | −0.0013 |
| 0.16 | −0.0172 | −0.0119 | −0.0015 |
| 0.18 | −0.0192 | −0.0149 | −0.0017 |
| 0.20 | −0.0204 | −0.0181 | −0.0018 |
| 0.22 | −0.0208 | −0.0215 | −0.0018 |
| 0.24 | −0.0202 | −0.0249 | −0.0018 |

Its rise is its mean move away from the gap at ±0.04 Å⁻¹, and a parabola has m/mₑ = 3.81 eV Å² × k² over that rise. These masses are the fitted series' at this one point, and the next section's average over all the warm carriers.

| Along | Rise (meV) | Mass (mₑ) |
| --- | --- | --- |
| [−1 −1 0] | 1.60 | 3.8 |
| [1 −1 0] | 0.70 | 8.7 |
| (−0.01, 0.00, 1.00) | 0.10 | flat |

The band at the electrons' edge, in eV from that edge, through k = (0, 0, 0.5):

| Distance (Å⁻¹) | Along [−1 −1 0] | Along [1 −1 0] | Along [1 −1 2] |
| --- | --- | --- | --- |
| −0.24 | 0.5058 | 0.2482 | 0.1152 |
| −0.22 | 0.4394 | 0.2226 | 0.1126 |
| −0.20 | 0.3729 | 0.1960 | 0.1088 |
| −0.18 | 0.3086 | 0.1689 | 0.1037 |
| −0.16 | 0.2481 | 0.1417 | 0.0970 |
| −0.14 | 0.1931 | 0.1146 | 0.0884 |
| −0.12 | 0.1445 | 0.0883 | 0.0771 |
| −0.10 | 0.1024 | 0.0635 | 0.0625 |
| −0.08 | 0.0669 | 0.0414 | 0.0454 |
| −0.06 | 0.0382 | 0.0233 | 0.0280 |
| −0.04 | 0.0170 | 0.0101 | 0.0131 |
| −0.02 | 0.0041 | 0.0023 | 0.0032 |
| 0.00 | −0.0002 | −0.0002 | −0.0002 |
| 0.02 | 0.0041 | 0.0023 | 0.0032 |
| 0.04 | 0.0170 | 0.0101 | 0.0131 |
| 0.06 | 0.0382 | 0.0233 | 0.0280 |
| 0.08 | 0.0669 | 0.0414 | 0.0454 |
| 0.10 | 0.1024 | 0.0635 | 0.0625 |
| 0.12 | 0.1445 | 0.0883 | 0.0771 |
| 0.14 | 0.1931 | 0.1146 | 0.0884 |
| 0.16 | 0.2481 | 0.1417 | 0.0970 |
| 0.18 | 0.3086 | 0.1689 | 0.1037 |
| 0.20 | 0.3729 | 0.1960 | 0.1088 |
| 0.22 | 0.4394 | 0.2226 | 0.1126 |
| 0.24 | 0.5058 | 0.2482 | 0.1152 |

Its rises and masses are found in the same way.

| Along | Rise (meV) | Mass (mₑ) |
| --- | --- | --- |
| [−1 −1 0] | 17.20 | 0.35 |
| [1 −1 0] | 10.30 | 0.59 |
| [1 −1 2] | 13.30 | 0.46 |

### Effective masses

The mass that counts for conduction averages over every valley and band that the carriers occupy. With one time τ between collisions, σ = ne²τ/m, so the calculated σ/τ and n give the tensor 1/m without any knowledge of τ.

For holes at 300 K, BoltzTraP2 returned these densities and conductivities, with σ/τ in 10¹⁶ S/(m s):

| Fermi level into the band (eV) | Holes per cm³ | xx | xy | xz | yy | yz | zz |
| --- | --- | --- | --- | --- | --- | --- | --- |
| −0.290 | 1.37×10¹⁶ | 0.0028 | 0.0000 | 0.0000 | 0.0020 | 0.0000 | 0.0004 |
| −0.270 | 2.97×10¹⁶ | 0.0060 | 0.0000 | 0.0001 | 0.0043 | 0.0000 | 0.0008 |
| −0.250 | 6.44×10¹⁶ | 0.0129 | 0.0000 | 0.0002 | 0.0094 | 0.0000 | 0.0018 |
| −0.230 | 1.40×10¹⁷ | 0.0280 | 0.0000 | 0.0004 | 0.0203 | 0.0000 | 0.0038 |
| −0.210 | 3.03×10¹⁷ | 0.0607 | 0.0000 | 0.0008 | 0.0439 | 0.0000 | 0.0082 |
| −0.190 | 6.56×10¹⁷ | 0.1316 | 0.0000 | 0.0017 | 0.0952 | 0.0000 | 0.0179 |
| −0.170 | 1.42×10¹⁸ | 0.2851 | 0.0000 | 0.0036 | 0.2063 | 0.0000 | 0.0387 |
| −0.150 | 3.08×10¹⁸ | 0.6171 | 0.0000 | 0.0078 | 0.4466 | 0.0000 | 0.0839 |
| −0.130 | 6.66×10¹⁸ | 1.3334 | 0.0000 | 0.0170 | 0.9653 | 0.0000 | 0.1813 |
| −0.110 | 1.44×10¹⁹ | 2.8706 | 0.0001 | 0.0367 | 2.0797 | 0.0000 | 0.3909 |
| −0.090 | 3.09×10¹⁹ | 6.1316 | 0.0001 | 0.0792 | 4.4491 | 0.0000 | 0.8374 |
| −0.070 | 6.58×10¹⁹ | 12.8824 | 0.0002 | 0.1697 | 9.3774 | 0.0000 | 1.7704 |

Between those rows, the 1.0×10¹⁷ holes per cm³ of a net doping of 10¹⁷ have this σ/τ, in the same unit:

```
    0.020063     0.000000     0.000254
    0.000000     0.014516     0.000000
    0.000254     0.000000     0.002725
```

Dividing by ne²/mₑ = 0.2818, also in that unit, gives 1/m in 1/mₑ:

```
    0.07120     0.00000     0.00090
    0.00000     0.05151     0.00000
    0.00090     0.00000     0.00967
```

Its principal masses are 14 along [1 1 0], 19 along [−1 1 0] and over 30 along (−0.01, 0.00, 1.00). The conductivity mass of grains side by side is their harmonic mean, 22.7 mₑ. The Fermi level lies 0.239 eV from the edge, inside the gap, where one parabolic band of free electrons would hold 2.46×10¹⁵ per cm³. The density-of-states mass is therefore (1.00×10¹⁷/2.46×10¹⁵)^(2/3) = 11.8 mₑ.

With four different tenths of the k-points left out of the fit, though never the two at the edges, the conductivity mass is 22.67, 22.68, 22.78 and 22.74. Its largest change, 0.11 mₑ, is taken as the error from the sampling.

For electrons at 300 K, BoltzTraP2 returned these densities and conductivities, with σ/τ in 10¹⁶ S/(m s):

| Fermi level into the band (eV) | Electrons per cm³ | xx | xy | xz | yy | yz | zz |
| --- | --- | --- | --- | --- | --- | --- | --- |
| −0.174 | 1.08×10¹⁶ | 0.0839 | 0.0000 | −0.0041 | 0.0446 | 0.0000 | 0.0418 |
| −0.154 | 2.33×10¹⁶ | 0.1817 | 0.0000 | −0.0088 | 0.0967 | 0.0000 | 0.0905 |
| −0.134 | 5.04×10¹⁶ | 0.3935 | 0.0000 | −0.0191 | 0.2095 | 0.0000 | 0.1958 |
| −0.114 | 1.09×10¹⁷ | 0.8513 | −0.0001 | −0.0414 | 0.4530 | 0.0000 | 0.4233 |
| −0.094 | 2.36×10¹⁷ | 1.8372 | −0.0002 | −0.0894 | 0.9773 | 0.0000 | 0.9121 |
| −0.074 | 5.06×10¹⁷ | 3.9452 | −0.0004 | −0.1919 | 2.0966 | −0.0001 | 1.9517 |
| −0.054 | 1.08×10¹⁸ | 8.3859 | −0.0008 | −0.4078 | 4.4472 | −0.0002 | 4.1175 |
| −0.034 | 2.24×10¹⁸ | 17.4720 | −0.0015 | −0.8488 | 9.2261 | −0.0003 | 8.4484 |
| −0.014 | 4.51×10¹⁸ | 35.1326 | −0.0029 | −1.7009 | 18.3967 | −0.0005 | 16.4888 |
| +0.006 | 8.60×10¹⁸ | 66.9191 | −0.0056 | −3.2064 | 34.5117 | −0.0006 | 29.7652 |
| +0.026 | 1.53×10¹⁹ | 119.1150 | −0.0106 | −5.5550 | 59.9180 | 0.0001 | 48.5435 |
| +0.046 | 2.55×10¹⁹ | 197.8750 | −0.0150 | −8.7039 | 95.9850 | 0.0018 | 70.9235 |
| +0.066 | 4.00×10¹⁹ | 309.5000 | −0.0132 | −12.2343 | 143.2160 | 0.0031 | 93.5201 |
| +0.086 | 5.95×10¹⁹ | 460.6840 | −0.0044 | −15.3718 | 201.8310 | 0.0024 | 113.3280 |
| +0.106 | 8.49×10¹⁹ | 656.8150 | 0.0084 | −17.2600 | 271.8290 | −0.0007 | 129.5860 |

Between those rows, the 1.0×10¹⁷ electrons per cm³ of a net doping of 10¹⁷ have this σ/τ, in the same unit:

```
    0.7801    -0.0001    -0.0379
   -0.0001     0.4152     0.0000
   -0.0379     0.0000     0.3880
```

Dividing by ne²/mₑ = 0.2818, also in that unit, gives 1/m in 1/mₑ:

```
    2.768     0.000    -0.135
    0.000     1.473     0.000
   -0.135     0.000     1.377
```

Its principal masses are 0.36 along [1 1 0], 0.68 along [−1 1 0] and 0.73 along [1 −1 2]. The conductivity mass of grains side by side is their harmonic mean, 0.534 mₑ. The Fermi level lies 0.117 eV from the edge, inside the gap, where one parabolic band of free electrons would hold 2.75×10¹⁷ per cm³. The density-of-states mass is therefore (1.00×10¹⁷/2.75×10¹⁷)^(2/3) = 0.510 mₑ.

With four different tenths of the k-points left out of the fit, though never the two at the edges, the conductivity mass is 0.5367, 0.5343, 0.5348 and 0.5351. Its largest change, 0.0027 mₑ, is taken as the error from the sampling. BoltzTraP2's four fits and sums, for both carriers, took 15 s on 4 CPUs (AMD EPYC).

Hotter carriers reach further from the edge, where a band is no longer a parabola and other valleys begin:

| Carriers | T (K) | Lightest | Middle | Heaviest | Conductivity mass | Density-of-states mass |
| --- | --- | --- | --- | --- | --- | --- |
| holes | 300 | 14.0 | 19.4 | over 30 | 22.7 | 11.8 |
| holes | 600 | 24.7 | over 30 | over 30 | over 30 | 7.75 |
| holes | 900 | over 30 | over 30 | over 30 | over 30 | 5.76 |
| electrons | 300 | 0.360 | 0.679 | 0.733 | 0.534 | 0.510 |
| electrons | 600 | 0.365 | 0.856 | 1.35 | 0.646 | 0.619 |
| electrons | 900 | 0.371 | 0.981 | 1.74 | 0.700 | 0.699 |

### The undoped crystal

A band holds carriers as N = 2(m kT/2πħ²)^(3/2) levels at its edge would, with m the density-of-states mass above. Heat then excites nᵢ = √(N_c N_v) exp(−E_g/2kT) of each kind. The gap is 1.357 + 1.367 = 2.724 eV, with the correction from the dielectric-dependent hybrid of r²SCAN, and is kept at its value for atoms at rest. Hybrids differ in how much exact exchange they mix in, and so in the gap. In the calculation of this polymorph's optics, HSE06 widens it by 2.144 − 1.333 = 0.811 eV. That would multiply nᵢ at 300 K by exp((1.367 − 0.811) eV/2kT), which is about 47000, and shows how uncertain nᵢ is.

| T (K) | N_c (per cm³) | N_v (per cm³) | E_g/2kT | nᵢ (per cm³) | Fermi level above the valence top (eV) |
| --- | --- | --- | --- | --- | --- |
| 300 | 9.13×10¹⁸ | 1.02×10²¹ | 52.69 | 0.00126 | 1.423 |
| 600 | 3.45×10¹⁹ | 1.53×10²¹ | 26.35 | 8.32×10⁸ | 1.460 |
| 900 | 7.62×10¹⁹ | 1.80×10²¹ | 17.56 | 8.73×10¹² | 1.485 |

### The Hall effect

With one kind of carrier alone, a Hall measurement gives n/r in place of the carriers' density n. With one time between collisions, the factor r is 1 for a single parabolic band, and departs from it where bands are warped or where light and heavy carriers conduct together. The sums were taken on a mesh of 75×75×45. For each carrier, S is the sum of v²(−∂f/∂E) along an axis, in 1/mₑ, and A is that of the slopes times the band's curvature in the plane of two axes, in 1/mₑ². For a field along axis 3, r₃ = A₁₂/(S₁S₂), and likewise for the others. None is given where the carriers would have to move along an axis with a mass over 3, since they would hop. A time that changes with energy would raise r. The fit and these sums took 6 s on 16 CPUs (AMD EPYC).

For electrons, axes 1, 2 and 3 lie along [−1 −1 0], [−1 1 0] and [−1 1 −2].

| T (K) | Per cm³ | S₁ | S₂ | S₃ | A₂₃ | A₁₃ | A₁₂ | r₁ | r₂ | r₃ |
| --- | --- | --- | --- | --- | --- | --- | --- | --- | --- | --- |
| 300 | 10¹⁷ | 2.782 | 1.474 | 1.364 | 2.198 | 3.705 | 4.089 | 1.09 | 0.98 | 1.00 |
| 300 | 10¹⁹ | 2.770 | 1.416 | 1.194 | 1.892 | 3.189 | 3.906 | 1.12 | 0.96 | 1.00 |
| 300 | 10²⁰ | 2.734 | 1.104 | 0.4952 | 0.7181 | 1.108 | 2.984 | 1.31 | 0.83 | 0.99 |
| 600 | 10¹⁷ | 2.731 | 1.169 | 0.7473 | 1.136 | 1.853 | 3.169 | 1.30 | 0.91 | 0.99 |
| 600 | 10¹⁹ | 2.728 | 1.147 | 0.7038 | 1.061 | 1.723 | 3.102 | 1.31 | 0.91 | 0.99 |
| 600 | 10²⁰ | 2.705 | 1.016 | 0.4993 | 0.7151 | 1.111 | 2.710 | 1.41 | 0.84 | 0.99 |
| 900 | 10¹⁷ | 2.679 | 1.019 | 0.5883 | 0.8506 | 1.349 | 2.698 | 1.42 | 0.87 | 0.99 |
| 900 | 10¹⁹ | 2.677 | 1.010 | 0.5764 | 0.8299 | 1.312 | 2.671 | 1.42 | 0.87 | 0.99 |
| 900 | 10²⁰ | 2.657 | 0.9486 | 0.5146 | 0.7195 | 1.117 | 2.477 | 1.47 | 0.84 | 0.98 |

### Limits

A mass's error bar is its largest change when a tenth of the k-points is left out of the fit. That covers the sampling alone, and not the functional or the model. Spin–orbit coupling is left out of S50, though heavy elements make up much of a band edge in the run that relaxed the cell, so that side's mass is uncertain. No Boltzmann mobility is given for holes. The holes' conductivity mass is over 3 electron masses, so they would go only about an atomic spacing between collisions, and band transport doesn't describe them. No Boltzmann mobility is given for electrons. It would need the static permittivity and the elastic constants of this cell from DFT. Whether the crystal can be doped is a question for its defects.

## Thermoelectric transport in TlAgAs3AuO9 (S50)

The bands are VASP's, in r²SCAN, with a Hubbard U where the polymorph has one.

The values are those of state S50, which stands for the polymorph. The bands, and any rates of scattering, are those of the calculation of the carriers.

### From the bands alone

The Seebeck coefficient S is the mean entropy that a carrier takes with it, over its charge. It depends on how the time between collisions changes with energy, and not on its size, so with few carriers, all of one kind, the bands nearly settle it. Rigid bands are filled to each doping. Two simple models show how much it hangs on the scattering: one time for all carriers, and a rate in proportion to the density of states, as sound waves give. σ/τ is the conductivity for each second of that one time. A mean S is tr(σS)/tr σ, in which each direction counts by its conductivity, so off-diagonal terms can put it outside the three entries shown. The second model's rate can turn the sign of S, which is that model's doing and no prediction. Where heat excites about as many carriers as the doping gives, electrons and holes cancel in S, which then hangs on the gap and on the ratio of their times.

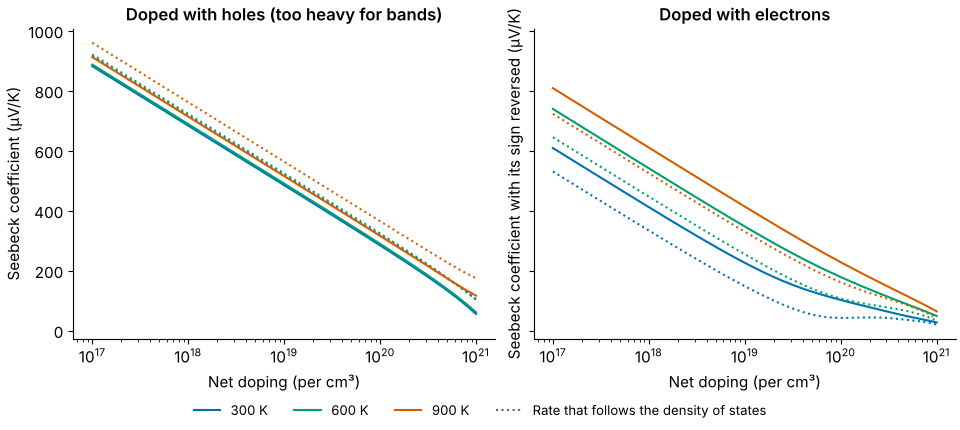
The Seebeck coefficient of TlAgAs3AuO9 (S50) from its bands alone, for grains side by side. Solid lines give every carrier the same time between collisions, and dotted ones a rate of scattering in proportion to the density of states. Where the carriers are too heavy for bands, the values are only formal.

With holes, which are too heavy for band transport, so that these are formal values, BoltzTraP2's sums give the following, with S in μV/K:

| T (K) | Net doping per cm³ | Fermi level into the band (eV) | S xx | S yy | S zz | Mean S | Mean S in the second model | σ/τ (S/(m s)) |
| --- | --- | --- | --- | --- | --- | --- | --- | --- |
| 300 | 10¹⁷ | −0.239 | +877 | +886 | +896 | +882 | +915 | 1.24×10¹⁴ |
| 300 | 3×10¹⁷ | −0.210 | +783 | +791 | +801 | +787 | +821 | 3.73×10¹⁴ |
| 300 | 10¹⁸ | −0.179 | +679 | +688 | +697 | +684 | +717 | 1.24×10¹⁵ |
| 300 | 3×10¹⁸ | −0.151 | +584 | +593 | +602 | +589 | +622 | 3.73×10¹⁵ |
| 300 | 10¹⁹ | −0.119 | +480 | +489 | +499 | +485 | +518 | 1.24×10¹⁶ |
| 300 | 3×10¹⁹ | −0.091 | +385 | +394 | +403 | +390 | +424 | 3.70×10¹⁶ |
| 300 | 10²⁰ | −0.059 | +280 | +288 | +297 | +284 | +319 | 1.20×10¹⁷ |
| 300 | 3×10²⁰ | −0.027 | +180 | +187 | +196 | +184 | +222 | 3.38×10¹⁷ |
| 300 | 10²¹ | +0.016 | +52 | +57 | +64 | +55 | +103 | 8.46×10¹⁷ |
| 600 | 10¹⁷ | −0.498 | +884 | +890 | +894 | +887 | +921 | 7.26×10¹³ |
| 600 | 3×10¹⁷ | −0.441 | +790 | +795 | +800 | +793 | +827 | 2.18×10¹⁴ |
| 600 | 10¹⁸ | −0.379 | +686 | +691 | +696 | +689 | +723 | 7.26×10¹⁴ |
| 600 | 3×10¹⁸ | −0.322 | +591 | +597 | +601 | +594 | +628 | 2.18×10¹⁵ |
| 600 | 10¹⁹ | −0.260 | +487 | +493 | +497 | +490 | +524 | 7.24×10¹⁵ |
| 600 | 3×10¹⁹ | −0.203 | +392 | +397 | +402 | +395 | +429 | 2.16×10¹⁶ |
| 600 | 10²⁰ | −0.139 | +286 | +292 | +296 | +289 | +324 | 7.03×10¹⁶ |
| 600 | 3×10²⁰ | −0.077 | +186 | +191 | +196 | +189 | +225 | 1.97×10¹⁷ |
| 600 | 10²¹ | +0.006 | +57 | +64 | +69 | +61 | +105 | 4.88×10¹⁷ |
| 900 | 10¹⁷ | −0.760 | +908 | +912 | +941 | +912 | +960 | 5.42×10¹³ |
| 900 | 3×10¹⁷ | −0.675 | +813 | +817 | +846 | +818 | +865 | 1.63×10¹⁴ |
| 900 | 10¹⁸ | −0.581 | +709 | +713 | +743 | +714 | +762 | 5.42×10¹⁴ |
| 900 | 3×10¹⁸ | −0.496 | +614 | +619 | +648 | +619 | +667 | 1.63×10¹⁵ |
| 900 | 10¹⁹ | −0.403 | +511 | +515 | +544 | +515 | +563 | 5.41×10¹⁵ |
| 900 | 3×10¹⁹ | −0.317 | +416 | +420 | +450 | +420 | +469 | 1.61×10¹⁶ |
| 900 | 10²⁰ | −0.221 | +311 | +315 | +346 | +316 | +365 | 5.27×10¹⁶ |
| 900 | 3×10²⁰ | −0.129 | +214 | +218 | +253 | +219 | +270 | 1.49×10¹⁷ |
| 900 | 10²¹ | −0.006 | +110 | +113 | +168 | +116 | +175 | 3.93×10¹⁷ |

With four different tenths of the k-points left out of the fit, the mean S at 300 K and 10¹⁹ holes per cm³ is +485.0, +485.0, +485.2 and +485.2.

With electrons, BoltzTraP2's sums give the following, with S in μV/K:

| T (K) | Net doping per cm³ | Fermi level into the band (eV) | S xx | S yy | S zz | Mean S | Mean S in the second model | σ/τ (S/(m s)) |
| --- | --- | --- | --- | --- | --- | --- | --- | --- |
| 300 | 10¹⁷ | −0.117 | −630 | −608 | −567 | −609 | −531 | 5.28×10¹⁵ |
| 300 | 3×10¹⁷ | −0.088 | −536 | −514 | −472 | −514 | −436 | 1.58×10¹⁶ |
| 300 | 10¹⁸ | −0.056 | −433 | −411 | −369 | −412 | −334 | 5.26×10¹⁶ |
| 300 | 3×10¹⁸ | −0.026 | −342 | −319 | −276 | −320 | −242 | 1.56×10¹⁷ |
| 300 | 10¹⁹ | +0.011 | −248 | −224 | −178 | −226 | −148 | 5.05×10¹⁷ |
| 300 | 3×10¹⁹ | +0.053 | −177 | −151 | −98 | −155 | −76 | 1.41×10¹⁸ |
| 300 | 10²⁰ | +0.116 | −115 | −94 | −51 | −102 | −42 | 4.07×10¹⁸ |
| 300 | 3×10²⁰ | +0.207 | −64 | −55 | −86 | −64 | −42 | 1.12×10¹⁹ |
| 300 | 10²¹ | +0.417 | −25 | −28 | −37 | −27 | −20 | 3.82×10¹⁹ |
| 600 | 10¹⁷ | −0.302 | −758 | −729 | −687 | −739 | −645 | 4.37×10¹⁵ |
| 600 | 3×10¹⁷ | −0.245 | −664 | −634 | −593 | −645 | −550 | 1.31×10¹⁶ |
| 600 | 10¹⁸ | −0.183 | −560 | −531 | −489 | −541 | −447 | 4.36×10¹⁶ |
| 600 | 3×10¹⁸ | −0.125 | −466 | −437 | −396 | −448 | −354 | 1.30×10¹⁷ |
| 600 | 10¹⁹ | −0.060 | −365 | −336 | −297 | −347 | −254 | 4.30×10¹⁷ |
| 600 | 3×10¹⁹ | +0.004 | −276 | −250 | −216 | −261 | −172 | 1.26×10¹⁸ |
| 600 | 10²⁰ | +0.087 | −187 | −166 | −158 | −179 | −107 | 3.96×10¹⁸ |
| 600 | 3×10²⁰ | +0.195 | −114 | −104 | −138 | −115 | −78 | 1.13×10¹⁹ |
| 600 | 10²¹ | +0.413 | −45 | −50 | −62 | −49 | −33 | 3.72×10¹⁹ |
| 900 | 10¹⁷ | −0.515 | −818 | −796 | −789 | −809 | −723 | 4.03×10¹⁵ |
| 900 | 3×10¹⁷ | −0.429 | −723 | −702 | −695 | −714 | −628 | 1.21×10¹⁶ |
| 900 | 10¹⁸ | −0.336 | −619 | −598 | −591 | −610 | −525 | 4.03×10¹⁶ |
| 900 | 3×10¹⁸ | −0.250 | −525 | −504 | −498 | −516 | −431 | 1.21×10¹⁷ |
| 900 | 10¹⁹ | −0.155 | −422 | −401 | −397 | −414 | −330 | 4.01×10¹⁷ |
| 900 | 3×10¹⁹ | −0.065 | −329 | −310 | −311 | −322 | −243 | 1.19×10¹⁸ |
| 900 | 10²⁰ | +0.045 | −232 | −216 | −232 | −228 | −161 | 3.87×10¹⁸ |
| 900 | 3×10²⁰ | +0.174 | −148 | −141 | −173 | −149 | −107 | 1.13×10¹⁹ |
| 900 | 10²¹ | +0.404 | −59 | −66 | −82 | −64 | −42 | 3.54×10¹⁹ |

With four different tenths of the k-points left out of the fit, the mean S at 300 K and 10¹⁹ electrons per cm³ is −226.7, −226.3, −226.5 and −226.7.

### Limits

The error bar on a Seebeck coefficient from the bands alone is its largest change when a tenth of the k-points is left out of the fit. That covers the sampling alone, and not the functional or the model. Spin–orbit coupling is left out of S50, though heavy elements make up much of a band edge in the run that relaxed the cell, so that side's mass is uncertain. No power factor is given for holes. The holes' conductivity mass is over 3 electron masses, so they would go only about an atomic spacing between collisions, and band transport doesn't describe them. No power factor is given for electrons. It would need the static permittivity and the elastic constants of this cell from DFT. The holes are so heavy that they may hop, and the Seebeck coefficient of a band then doesn't apply. The bands are taken as rigid, and as they are at 0 K. Whether the crystal can be doped so far, or survives these temperatures, isn't decided here.
